# Simulated properties of Cs5K5Rb6Tl5Au6Cl18F9, polymorph S4

The nominal charges in Cs5K5Rb6Tl5Au6Cl18F9 are Cs +1, K +1, Rb +1, Tl +1, Au +1, Cl -1 and F -1. A structure search gave the polymorphs and their orderings their names. “The learned potential” is the interatomic potential of that search. Our DFT code, like VASP, is a plane-wave DFT code. These logs supplement a report on the compound, whose other calculations supply the inputs that aren't derived here.

S4, an ordered state, as relaxed in r²SCAN+rVV10 with no U, in fractional coordinates:
P1; a 11.597, b 12.525, c 13.101, α 116.6, β 110.8, γ 90.3
Cs 0.509 0.995 0.626
Cs 0.022 0.226 0.448
Cs 0.206 0.156 0.758
Cs 0.072 0.473 0.028
Cs 0.728 0.939 0.921
K 0.171 0.568 0.688
K 0.347 0.898 0.912
K 0.402 0.288 0.157
K 0.403 0.654 0.353
K 0.423 0.613 0.598
Rb 0.814 0.723 0.434
Rb 0.731 0.309 0.144
Rb 0.130 0.871 0.164
Rb 0.620 0.056 0.262
Rb 0.363 0.278 0.438
Rb 0.668 0.466 0.490
Tl 0.672 0.440 0.808
Tl 0.557 0.691 0.971
Tl 0.120 0.466 0.332
Tl 0.129 0.797 0.421
Tl 0.064 0.079 0.963
Au 0.862 0.097 0.706
Au 0.458 0.453 0.973
Au 0.850 0.747 0.175
Au 0.968 0.752 0.793
Au 0.414 0.755 0.146
Au 0.819 0.294 0.642
Cl 0.657 0.755 0.603
Cl 0.807 0.192 0.873
Cl 0.236 0.044 0.465
Cl 0.372 0.384 0.762
Cl 0.998 0.204 0.179
Cl 0.235 0.675 0.968
Cl 0.844 0.554 0.150
Cl 0.870 0.941 0.206
Cl 0.925 0.487 0.437
Cl 0.545 0.511 0.182
Cl 0.070 0.816 0.703
Cl 0.483 0.111 0.912
Cl 0.909 0.010 0.534
Cl 0.877 0.685 0.889
Cl 0.576 0.847 0.338
Cl 0.615 0.189 0.540
Cl 0.307 0.057 0.151
Cl 0.022 0.396 0.734
F 0.559 0.469 0.641
F 0.571 0.897 0.028
F 0.213 0.431 0.502
F 0.623 0.270 0.274
F 0.395 0.691 0.799
F 0.179 0.256 0.993
F 0.192 0.706 0.249
F 0.392 0.454 0.365
F 0.330 0.772 0.529
Cs has 6 or 7 Cl/F at 2.84–3.87 Å; Rb has 5 to 7 Cl/F at 2.62–3.61 Å; K has 5 to 7 Cl/F at 2.50–3.48 Å (uncounted ones from 3.54); Tl has 2 to 4 Cl/F at 2.30–3.37 Å (uncounted ones from 3.04); Au has 2 Cl at 2.28–2.30 Å.
By those neighbours, the Cs polyhedra share corners, edges and faces with one another and form sheets; the Rb polyhedra share corners, edges and faces with one another and form sheets; the K polyhedra share corners, edges and faces with one another and form chains; the Tl polyhedra share corners with one another and form isolated groups; no two Au share an anion. All the bonds between cations and anions together form a three-dimensional network.

A calculation below may use another cell or other axes, or relax the structure again.

## Charges and bonding of Cs5K5Rb6Tl5Au6Cl18F9 in polymorph S4

It is one ordered structure, in space group P1.

Bader's analysis divides space at the surfaces across which the electron density has no gradient, so that each nucleus has a basin. The basins were found in the density of all electrons, rebuilt from the projector-augmented waves, with the weights of Yu and Trinkle in critic2. The smooth valence density was then added up in them, since a grid can't resolve the cusps at the nuclei.

The cell has 54 atoms, and these vectors in Å, which fix the axes x, y and z and all fractional coordinates: a₁ = (11.5966, -0.0214, -0.0403); a₂ = (-0.0499, 12.5251, 0.0357); a₃ = (-4.6254, -5.9221, 10.7317). The density is that of r²SCAN+rVV10 in VASP at 600 eV, on a 2×2×2 mesh of k-points, and is tabulated on a grid of 180×180×192 points.

```
       N       E                     dE             d eps       ncg     rms          rms(c)
DAV:   1    -0.105829327254E+04   -0.10583E+04   -0.43495E+01  8704   0.556E+01    0.398E+01
DAV:   2    -0.105546905395E+04    0.28242E+01   -0.94635E+00  8800   0.219E+01    0.275E+01
DAV:   3    -0.105517517706E+04    0.29388E+00   -0.61176E+00  9168   0.142E+01    0.925E+00
DAV:   4    -0.105505536003E+04    0.11982E+00   -0.13898E+00  8832   0.998E+00    0.708E+00
DAV:   5    -0.105503652233E+04    0.18838E-01   -0.40236E-01  8664   0.239E+00    0.352E+00
DAV:   6    -0.105503437745E+04    0.21449E-02   -0.11469E-01  9128   0.269E+00    0.236E+00
DAV:   7    -0.105502913249E+04    0.52450E-02   -0.50169E-02  8968   0.730E-01    0.256E+00
DAV:   8    -0.105501699574E+04    0.12137E-01   -0.14955E-02  9432   0.996E-01    0.972E-01
DAV:   9    -0.105501530581E+04    0.16899E-02   -0.15986E-02  9480   0.550E-01    0.187E-01
DAV:  10    -0.105501519671E+04    0.10909E-03   -0.28106E-03  9848   0.227E-01    0.186E-01
DAV:  11    -0.105501484848E+04    0.34823E-03   -0.83284E-04  8816   0.120E-01    0.319E-01
DAV:  12    -0.105501471771E+04    0.13078E-03   -0.52625E-04  9024   0.833E-02    0.847E-02
DAV:  13    -0.105501468966E+04    0.28042E-04   -0.24073E-04  7920   0.661E-02    0.537E-02
DAV:  14    -0.105501469230E+04   -0.26356E-05   -0.60536E-05  4984   0.376E-02
   1 F= -.10550147E+04 E0= -.10550147E+04  d E =-.868830E-29
```

This is critic2's table, with the atoms in order of atomic number. Volumes are in bohr³, each of 0.14818 Å³. The last column has the valence electrons in each basin, and the columns cp, ncp and mult, which label the sites, aren't used. Nor are Pop and Lap, the sums of the whole density and its Laplacian, which the cusps spoil.

```
* Integrated atomic properties
# Integrable properties 1 to 4
# Id   cp   ncp   Name  Z   mult     Volume            Pop             Lap          electrons
  1    1    1      F    9   --   1.16098768E+02  9.78173632E+00 -3.95264614E-01  7.81620451E+00
  2    2    2      F    9   --   1.09890233E+02  9.78027987E+00 -2.09850366E+00  7.81859287E+00
  3    3    3      F    9   --   1.08293106E+02  9.78502694E+00 -3.84757013E+00  7.82427586E+00
  4    4    4      F    9   --   1.36250661E+02  9.85481659E+00  9.70263984E-01  7.87659164E+00
  5    5    5      F    9   --   1.22385961E+02  9.81244404E+00  2.40335369E-01  7.82174746E+00
  6    6    6      F    9   --   1.29643606E+02  9.82820137E+00  3.08506821E-01  7.83086021E+00
  7    7    7      F    9   --   1.18509205E+02  9.83315070E+00 -3.44647144E+00  7.83424453E+00
  8    8    8      F    9   --   1.26396721E+02  9.83053564E+00  3.89186274E+00  7.86941421E+00
  9    9    9      F    9   --   1.36308840E+02  9.80500869E+00 -8.44150609E-01  7.83086903E+00
  10   10   10     Cl   17  --   2.46073483E+02  1.77197798E+01  2.03666831E+00  7.83145036E+00
  11   11   11     Cl   17  --   2.19125644E+02  1.73130261E+01  5.45303006E+00  7.56471462E+00
  12   12   12     Cl   17  --   2.53331495E+02  1.75822466E+01 -1.46163664E+00  7.80583558E+00
  13   13   13     Cl   17  --   2.21483892E+02  1.78028747E+01  8.47135356E+00  7.54013005E+00
  14   14   14     Cl   17  --   2.41099977E+02  1.73966478E+01 -9.97236520E+00  7.75320832E+00
  15   15   15     Cl   17  --   1.97503093E+02  1.71072599E+01  1.57404007E-01  7.54042152E+00
  16   16   16     Cl   17  --   2.08557324E+02  1.78902854E+01 -3.42442646E-01  7.56462392E+00
  17   17   17     Cl   17  --   2.09107203E+02  1.72169607E+01  3.20821921E+00  7.55592583E+00
  18   18   18     Cl   17  --   2.36384479E+02  1.75049758E+01  1.48588664E+00  7.79997578E+00
  19   19   19     Cl   17  --   2.09271530E+02  1.91353070E+01 -3.03045885E+00  7.56690906E+00
  20   20   20     Cl   17  --   2.26755685E+02  1.77330143E+01  2.89899631E+00  7.57678326E+00
  21   21   21     Cl   17  --   2.70298887E+02  1.93468802E+01  1.48477176E+00  7.84361251E+00
  22   22   22     Cl   17  --   2.09572347E+02  1.73733104E+01 -1.02188274E+00  7.54807226E+00
  23   23   23     Cl   17  --   2.20599115E+02  1.72429774E+01 -2.63789603E+00  7.55891932E+00
  24   24   24     Cl   17  --   2.16408381E+02  1.71870188E+01  2.19688197E-01  7.54611419E+00
  25   25   25     Cl   17  --   2.05747597E+02  1.73627733E+01  7.26713679E-01  7.54009198E+00
  26   26   26     Cl   17  --   2.47386394E+02  1.79936527E+01 -1.10192655E+00  7.80664777E+00
  27   27   27     Cl   17  --   2.06108457E+02  1.76453578E+01  4.10044770E+00  7.55068240E+00
  28   28   28     K    19  --   1.33974752E+02  1.83743233E+01 -2.30065597E-01  8.13859696E+00
  29   29   29     K    19  --   1.44914768E+02  1.76243260E+01 -1.06046675E+00  8.14146670E+00
  30   30   30     K    19  --   1.38243592E+02  1.81517792E+01  1.28202971E+00  8.14118854E+00
  31   31   31     K    19  --   1.36107681E+02  1.78694534E+01  2.45995910E+00  8.14235948E+00
  32   32   32     K    19  --   1.35237765E+02  1.78301986E+01 -5.18933734E-02  8.13041338E+00
  33   33   33     Rb   37  --   1.83842580E+02  3.50455755E+01 -8.78868140E+00  8.14444353E+00
  34   34   34     Rb   37  --   1.89757240E+02  3.47556652E+01  1.08923929E+00  8.13618420E+00
  35   35   35     Rb   37  --   1.85848989E+02  3.47136357E+01 -5.11043624E-01  8.14140999E+00
  36   36   36     Rb   37  --   1.89803521E+02  3.47327968E+01 -2.06658790E+00  8.12957307E+00
  37   37   37     Rb   37  --   1.85768426E+02  3.68787569E+01 -9.31296056E-01  8.12327040E+00
  38   38   38     Rb   37  --   1.87468715E+02  3.75915191E+01  2.18593060E+00  8.13284600E+00
  39   39   39     Cs   55  --   2.59917574E+02  5.27699938E+01 -6.35238937E-01  8.13525812E+00
  40   40   40     Cs   55  --   2.51012712E+02  5.27547439E+01  9.89078745E+00  8.13954827E+00
  41   41   41     Cs   55  --   2.56542167E+02  5.26919622E+01 -4.31968596E+00  8.14134480E+00
  42   42   42     Cs   55  --   2.62962629E+02  5.28531047E+01 -1.69545428E+01  8.12102479E+00
  43   43   43     Cs   55  --   2.62751976E+02  5.36884741E+01  7.46133464E+00  8.13331705E+00
  44   44   44     Au   79  --   1.94781559E+02  7.49087550E+01  3.84591481E+00  1.87364858E+01
  45   45   45     Au   79  --   2.12087911E+02  7.29917825E+01 -1.14850174E-01  1.87403708E+01
  46   46   46     Au   79  --   1.96785810E+02  7.46827148E+01  2.62620848E+00  1.87530027E+01
  47   47   47     Au   79  --   2.12355855E+02  7.78662672E+01  3.93961935E+00  1.87438683E+01
  48   48   48     Au   79  --   1.93190727E+02  7.79304416E+01  2.36207416E+00  1.87465052E+01
  49   49   49     Au   79  --   1.90350695E+02  7.79829703E+01 -6.89507544E+00  1.87492079E+01
  50   50   50     Tl   81  --   2.19662911E+02  8.70214680E+01 -1.61755819E+01  1.42628052E+01
  51   51   51     Tl   81  --   1.93727727E+02  7.86226019E+01  2.98410303E+00  1.42434199E+01
  52   52   52     Tl   81  --   2.21306499E+02  7.95749652E+01  1.44079793E+01  1.42807417E+01
  53   53   53     Tl   81  --   2.19979676E+02  7.44502153E+01 -3.56122308E-01  1.42648599E+01
  54   54   54     Tl   81  --   2.12724169E+02  7.62681556E+01 -8.97627020E-01  1.42895678E+01
------------------------------------------------------------------------------------------------
  Sum                            1.05197007E+04  1.82749219E+03 -1.46971324E-12  5.21999999E+02
```

critic2 took 19.9 s, reading the grids included, with 16 threads (AMD EPYC).

The basins hold 522.000 of the cell's 522 valence electrons, and fill 1558.86 of its 1558.86 Å³. An atom's charge is the valence count that the calculation gives it, less the electrons N in its basin. Its radius is that of a sphere of the basin's volume.

| Site | Atoms | Fractional position | Valence | N | Charge (e) | Volume (Å³) | Radius (Å) |
| --- | --- | --- | --- | --- | --- | --- | --- |
| Cs1 | 1 | 0.509 0.995 0.626 | 9 | 8.135 | +0.865 | 38.52 | 2.09 |
| Cs2 | 1 | 0.022 0.226 0.448 | 9 | 8.139 | +0.861 | 37.20 | 2.07 |
| Cs3 | 1 | 0.206 0.156 0.758 | 9 | 8.141 | +0.859 | 38.02 | 2.09 |
| Cs4 | 1 | 0.072 0.473 0.028 | 9 | 8.121 | +0.879 | 38.97 | 2.10 |
| Cs5 | 1 | 0.728 0.940 0.921 | 9 | 8.133 | +0.867 | 38.94 | 2.10 |
| K1 | 1 | 0.171 0.568 0.688 | 9 | 8.139 | +0.861 | 19.85 | 1.68 |
| K2 | 1 | 0.347 0.898 0.912 | 9 | 8.142 | +0.858 | 21.47 | 1.72 |
| K3 | 1 | 0.402 0.288 0.157 | 9 | 8.141 | +0.859 | 20.49 | 1.70 |
| K4 | 1 | 0.403 0.654 0.353 | 9 | 8.142 | +0.858 | 20.17 | 1.69 |
| K5 | 1 | 0.423 0.613 0.598 | 9 | 8.130 | +0.870 | 20.04 | 1.69 |
| Rb1 | 1 | 0.814 0.723 0.434 | 9 | 8.144 | +0.856 | 27.24 | 1.87 |
| Rb2 | 1 | 0.731 0.309 0.144 | 9 | 8.136 | +0.864 | 28.12 | 1.89 |
| Rb3 | 1 | 0.130 0.871 0.164 | 9 | 8.141 | +0.859 | 27.54 | 1.87 |
| Rb4 | 1 | 0.620 0.056 0.262 | 9 | 8.130 | +0.870 | 28.13 | 1.89 |
| Rb5 | 1 | 0.363 0.278 0.438 | 9 | 8.123 | +0.877 | 27.53 | 1.87 |
| Rb6 | 1 | 0.668 0.466 0.490 | 9 | 8.133 | +0.867 | 27.78 | 1.88 |
| Tl1 | 1 | 0.672 0.440 0.808 | 15 | 14.263 | +0.737 | 32.55 | 1.98 |
| Tl2 | 1 | 0.557 0.691 0.971 | 15 | 14.243 | +0.757 | 28.71 | 1.90 |
| Tl3 | 1 | 0.120 0.466 0.332 | 15 | 14.281 | +0.719 | 32.79 | 1.99 |
| Tl4 | 1 | 0.129 0.797 0.421 | 15 | 14.265 | +0.735 | 32.60 | 1.98 |
| Tl5 | 1 | 0.064 0.079 0.963 | 15 | 14.290 | +0.710 | 31.52 | 1.96 |
| Au1 | 1 | 0.862 0.097 0.706 | 19 | 18.736 | +0.264 | 28.86 | 1.90 |
| Au2 | 1 | 0.458 0.453 0.973 | 19 | 18.740 | +0.260 | 31.43 | 1.96 |
| Au3 | 1 | 0.850 0.747 0.175 | 19 | 18.753 | +0.247 | 29.16 | 1.91 |
| Au4 | 1 | 0.968 0.752 0.793 | 19 | 18.744 | +0.256 | 31.47 | 1.96 |
| Au5 | 1 | 0.414 0.755 0.146 | 19 | 18.747 | +0.253 | 28.63 | 1.90 |
| Au6 | 1 | 0.819 0.294 0.642 | 19 | 18.749 | +0.251 | 28.21 | 1.89 |
| Cl1 | 1 | 0.657 0.755 0.603 | 7 | 7.832 | -0.832 | 36.46 | 2.06 |
| Cl2 | 1 | 0.807 0.192 0.873 | 7 | 7.565 | -0.565 | 32.47 | 1.98 |
| Cl3 | 1 | 0.236 0.044 0.465 | 7 | 7.806 | -0.806 | 37.54 | 2.08 |
| Cl4 | 1 | 0.372 0.384 0.762 | 7 | 7.540 | -0.540 | 32.82 | 1.99 |
| Cl5 | 1 | 0.998 0.204 0.179 | 7 | 7.753 | -0.753 | 35.73 | 2.04 |
| Cl6 | 1 | 0.235 0.675 0.968 | 7 | 7.540 | -0.540 | 29.27 | 1.91 |
| Cl7 | 1 | 0.844 0.554 0.150 | 7 | 7.565 | -0.565 | 30.90 | 1.95 |
| Cl8 | 1 | 0.870 0.941 0.206 | 7 | 7.556 | -0.556 | 30.99 | 1.95 |
| Cl9 | 1 | 0.925 0.487 0.437 | 7 | 7.800 | -0.800 | 35.03 | 2.03 |
| Cl10 | 1 | 0.545 0.511 0.182 | 7 | 7.567 | -0.567 | 31.01 | 1.95 |
| Cl11 | 1 | 0.070 0.816 0.703 | 7 | 7.577 | -0.577 | 33.60 | 2.00 |
| Cl12 | 1 | 0.483 0.111 0.912 | 7 | 7.844 | -0.844 | 40.05 | 2.12 |
| Cl13 | 1 | 0.909 0.010 0.534 | 7 | 7.548 | -0.548 | 31.06 | 1.95 |
| Cl14 | 1 | 0.877 0.685 0.889 | 7 | 7.559 | -0.559 | 32.69 | 1.98 |
| Cl15 | 1 | 0.576 0.847 0.338 | 7 | 7.546 | -0.546 | 32.07 | 1.97 |
| Cl16 | 1 | 0.615 0.189 0.540 | 7 | 7.540 | -0.540 | 30.49 | 1.94 |
| Cl17 | 1 | 0.307 0.057 0.151 | 7 | 7.807 | -0.807 | 36.66 | 2.06 |
| Cl18 | 1 | 0.022 0.396 0.734 | 7 | 7.551 | -0.551 | 30.54 | 1.94 |
| F1 | 1 | 0.559 0.469 0.641 | 7 | 7.816 | -0.816 | 17.20 | 1.60 |
| F2 | 1 | 0.571 0.897 0.028 | 7 | 7.819 | -0.819 | 16.28 | 1.57 |
| F3 | 1 | 0.213 0.431 0.502 | 7 | 7.824 | -0.824 | 16.05 | 1.56 |
| F4 | 1 | 0.623 0.270 0.274 | 7 | 7.877 | -0.877 | 20.19 | 1.69 |
| F5 | 1 | 0.395 0.691 0.799 | 7 | 7.822 | -0.822 | 18.14 | 1.63 |
| F6 | 1 | 0.179 0.256 0.993 | 7 | 7.831 | -0.831 | 19.21 | 1.66 |
| F7 | 1 | 0.192 0.706 0.249 | 7 | 7.834 | -0.834 | 17.56 | 1.61 |
| F8 | 1 | 0.392 0.454 0.365 | 7 | 7.869 | -0.869 | 18.73 | 1.65 |
| F9 | 1 | 0.330 0.772 0.529 | 7 | 7.831 | -0.831 | 20.20 | 1.69 |

For an error bar the charges were found again in r²SCAN with lighter settings: 500 eV, a 1×1×1 mesh, a grid of 144×150×160 points and no rVV10.

```
* Integrated atomic properties
# Integrable properties 1 to 4
# Id   cp   ncp   Name  Z   mult     Volume            Pop             Lap          electrons
  1    1    1      F    9   --   1.16178404E+02  9.73242762E+00  9.57762071E+00  7.81782496E+00
  2    2    2      F    9   --   1.09857657E+02  9.76139662E+00 -6.01969270E-02  7.82007495E+00
  3    3    3      F    9   --   1.08111561E+02  9.74353897E+00  1.13287631E+01  7.82464014E+00
  4    4    4      F    9   --   1.36274045E+02  9.79758369E+00 -4.42837892E+00  7.87764961E+00
  5    5    5      F    9   --   1.22504755E+02  9.92428953E+00 -2.01572336E+00  7.82249494E+00
  6    6    6      F    9   --   1.29173523E+02  9.76873922E+00  5.06319743E-01  7.83063061E+00
  7    7    7      F    9   --   1.18392207E+02  9.89094469E+00 -2.53891347E-01  7.83384606E+00
  8    8    8      F    9   --   1.26181888E+02  9.82027448E+00 -3.57342597E+00  7.86831238E+00
  9    9    9      F    9   --   1.35981109E+02  9.79693544E+00 -2.78256724E-01  7.83051281E+00
  10   10   10     Cl   17  --   2.46048089E+02  1.72752853E+01 -9.30735375E-01  7.83486705E+00
  11   11   11     Cl   17  --   2.19441504E+02  1.78456347E+01 -1.01899971E+01  7.56603163E+00
  12   12   12     Cl   17  --   2.53543126E+02  1.73860063E+01  2.17680216E-01  7.80821169E+00
  13   13   13     Cl   17  --   2.21491305E+02  1.70614950E+01 -6.69567363E+00  7.54014329E+00
  14   14   14     Cl   17  --   2.41314640E+02  1.75612848E+01 -9.60589045E+00  7.75629632E+00
  15   15   15     Cl   17  --   1.97338235E+02  1.79752246E+01  1.29587463E+00  7.54040358E+00
  16   16   16     Cl   17  --   2.08511059E+02  1.73153446E+01  7.93756564E+00  7.56581776E+00
  17   17   17     Cl   17  --   2.08952840E+02  1.76551760E+01  4.32768215E+00  7.55688307E+00
  18   18   18     Cl   17  --   2.36316547E+02  1.88509877E+01  2.89030083E+00  7.80112657E+00
  19   19   19     Cl   17  --   2.09263405E+02  1.70393823E+01 -1.30717124E+01  7.56876189E+00
  20   20   20     Cl   17  --   2.27057783E+02  1.72724573E+01 -1.65683145E+00  7.57869890E+00
  21   21   21     Cl   17  --   2.70000404E+02  1.72701543E+01 -8.81309193E+00  7.84641280E+00
  22   22   22     Cl   17  --   2.09600008E+02  1.72013722E+01  3.23511732E+00  7.54954116E+00
  23   23   23     Cl   17  --   2.20616700E+02  1.74633726E+01 -9.85687435E+00  7.55980816E+00
  24   24   24     Cl   17  --   2.16713026E+02  2.23841306E+01  3.47068814E+00  7.54833966E+00
  25   25   25     Cl   17  --   2.05606556E+02  1.69782923E+01 -5.28645017E-01  7.54214960E+00
  26   26   26     Cl   17  --   2.47253876E+02  1.74522903E+01  2.17389040E+00  7.80965597E+00
  27   27   27     Cl   17  --   2.06086111E+02  1.72574693E+01 -2.19390003E+00  7.55133608E+00
  28   28   28     K    19  --   1.34087652E+02  1.78656574E+01 -3.84713204E-02  8.13799529E+00
  29   29   29     K    19  --   1.45103687E+02  1.94302385E+01  1.39531053E-01  8.14091702E+00
  30   30   30     K    19  --   1.38519075E+02  1.99365254E+01 -6.37599572E+00  8.14184654E+00
  31   31   31     K    19  --   1.36206979E+02  1.81767483E+01 -6.43280178E+00  8.14254406E+00
  32   32   32     K    19  --   1.35370580E+02  1.87534863E+01  3.12740807E+00  8.13140675E+00
  33   33   33     Rb   37  --   1.83968471E+02  3.50271444E+01  1.79993305E+01  8.14284917E+00
  34   34   34     Rb   37  --   1.89871376E+02  3.49874478E+01  1.88740691E+00  8.13513715E+00
  35   35   35     Rb   37  --   1.86036459E+02  3.45221844E+01 -1.32961037E+00  8.13983693E+00
  36   36   36     Rb   37  --   1.90097919E+02  3.48311466E+01  4.11146242E+00  8.12936530E+00
  37   37   37     Rb   37  --   1.85909709E+02  3.48936019E+01 -5.26018479E+00  8.12322879E+00
  38   38   38     Rb   37  --   1.87641502E+02  3.53359946E+01  9.18707772E-01  8.13344787E+00
  39   39   39     Cs   55  --   2.59988320E+02  5.35647368E+01  3.06660164E-01  8.13392216E+00
  40   40   40     Cs   55  --   2.51179672E+02  5.29892243E+01  1.50762936E+01  8.13783448E+00
  41   41   41     Cs   55  --   2.56451362E+02  5.14545047E+01 -6.28605241E+00  8.13902442E+00
  42   42   42     Cs   55  --   2.63271134E+02  5.20638827E+01  2.94002075E+01  8.11922698E+00
  43   43   43     Cs   55  --   2.62839191E+02  5.25635531E+01 -3.91798774E+00  8.13180507E+00
  44   44   44     Au   79  --   1.94599640E+02  7.48791235E+01  1.89722084E+00  1.87345254E+01
  45   45   45     Au   79  --   2.12101507E+02  8.77081456E+01  2.08677846E+01  1.87398148E+01
  46   46   46     Au   79  --   1.96609024E+02  7.81632284E+01 -2.20195961E+01  1.87510507E+01
  47   47   47     Au   79  --   2.12055432E+02  7.41573500E+01 -3.09711414E+00  1.87405574E+01
  48   48   48     Au   79  --   1.92953747E+02  7.25591573E+01 -6.37930366E-01  1.87456873E+01
  49   49   49     Au   79  --   1.90116636E+02  7.80167714E+01 -3.46722015E+00  1.87484427E+01
  50   50   50     Tl   81  --   2.19518552E+02  7.76625912E+01  1.13880642E+01  1.42606559E+01
  51   51   51     Tl   81  --   1.94008537E+02  7.35990248E+01 -6.52952666E+00  1.42414210E+01
  52   52   52     Tl   81  --   2.21047658E+02  8.97337062E+01 -3.27108006E+01  1.42776825E+01
  53   53   53     Tl   81  --   2.19717227E+02  7.31579282E+01  5.05727807E+00  1.42619578E+01
  54   54   54     Tl   81  --   2.12619301E+02  8.70407799E+01  1.31176586E+01  1.42873357E+01
------------------------------------------------------------------------------------------------
  Sum                            1.05197007E+04  1.84055537E+03 -1.92716954E-11  5.21999991E+02
```

critic2 took 12.8 s, reading the grids included, with 16 threads (AMD EPYC).

Then they were found with those settings in the hybrid HSE06.

```
       N       E                     dE             d eps       ncg     rms          rms(c)
DAV:   1    -0.238288271207E+03   -0.23829E+03   -0.77601E+00   816   0.148E+01    0.285E+01
DAV:   2    -0.238399836559E+03   -0.11157E+00   -0.81172E-01  1024   0.330E+00    0.257E+01
DAV:   3    -0.238397612037E+03    0.22245E-02   -0.82474E-02  1056   0.112E+00    0.211E+01
DAV:   4    -0.238392741646E+03    0.48704E-02   -0.21748E-02   720   0.550E-01    0.161E+01
DAV:   5    -0.238391436708E+03    0.13049E-02   -0.10768E-02   560   0.357E-01    0.123E+01
DAV:   6    -0.238391265841E+03    0.17087E-03   -0.65415E-03   560   0.288E-01    0.933E+00
DAV:   7    -0.238391264976E+03    0.86570E-06   -0.25109E-03   464   0.238E-01    0.712E+00
DAV:   8    -0.238391227006E+03    0.37970E-04   -0.10558E-03   384   0.193E-01    0.538E+00
DAV:   9    -0.238391240649E+03   -0.13643E-04   -0.82567E-04   336   0.203E-01    0.413E+00
DAV:  10    -0.238391283152E+03   -0.42503E-04   -0.74527E-04   336   0.175E-01    0.314E+00
DAV:  11    -0.238391333017E+03   -0.49865E-04   -0.58505E-04   336   0.176E-01    0.242E+00
DAV:  12    -0.238391379710E+03   -0.46693E-04   -0.46978E-04   336   0.146E-01    0.186E+00
DAV:  13    -0.238391418660E+03   -0.38951E-04   -0.35979E-04   336   0.143E-01    0.144E+00
DAV:  14    -0.238391450725E+03   -0.32064E-04   -0.28392E-04   336   0.115E-01
   1 F= -.23839145E+03 E0= -.23839145E+03  d E =-.241736E-16
```

```
* Integrated atomic properties
# Integrable properties 1 to 4
# Id   cp   ncp   Name  Z   mult     Volume            Pop             Lap          electrons
  1    1    1      F    9   --   1.16320377E+02  9.74586242E+00  9.80865235E+00  7.83032920E+00
  2    2    2      F    9   --   1.10056191E+02  9.77496401E+00 -4.66960430E-01  7.83301939E+00
  3    3    3      F    9   --   1.08235868E+02  9.75596033E+00  1.08557156E+01  7.83642786E+00
  4    4    4      F    9   --   1.35954357E+02  9.80555510E+00 -4.18268728E+00  7.88354151E+00
  5    5    5      F    9   --   1.22601541E+02  9.93647309E+00 -1.92089258E+00  7.83402367E+00
  6    6    6      F    9   --   1.29628391E+02  9.78355678E+00  3.90336590E-01  7.84555586E+00
  7    7    7      F    9   --   1.18701074E+02  9.90534647E+00 -2.76161837E-01  7.84870474E+00
  8    8    8      F    9   --   1.26140550E+02  9.83117216E+00 -4.95092267E+00  7.87740790E+00
  9    9    9      F    9   --   1.36319818E+02  9.81103744E+00 -3.27756246E-01  7.84420930E+00
  10   10   10     Cl   17  --   2.46250798E+02  1.72798381E+01 -6.52161828E-01  7.83792739E+00
  11   11   11     Cl   17  --   2.20063221E+02  1.78556598E+01 -9.63391563E+00  7.57682274E+00
  12   12   12     Cl   17  --   2.53822221E+02  1.73921013E+01  2.55346436E-03  7.81523850E+00
  13   13   13     Cl   17  --   2.22180366E+02  1.70720338E+01 -6.45931652E+00  7.55059949E+00
  14   14   14     Cl   17  --   2.41759885E+02  1.75711767E+01 -9.24049761E+00  7.76670709E+00
  15   15   15     Cl   17  --   1.97847843E+02  1.79837754E+01  1.54782805E+00  7.54914239E+00
  16   16   16     Cl   17  --   2.08983232E+02  1.73258615E+01  8.21008114E+00  7.57738016E+00
  17   17   17     Cl   17  --   2.09234937E+02  1.76619837E+01  4.91859341E+00  7.56477689E+00
  18   18   18     Cl   17  --   2.36495607E+02  1.88568527E+01  1.78672799E+00  7.80669157E+00
  19   19   19     Cl   17  --   2.09677648E+02  1.70467470E+01 -1.32638351E+01  7.57534845E+00
  20   20   20     Cl   17  --   2.27645439E+02  1.72819403E+01 -1.75050206E+00  7.58883008E+00
  21   21   21     Cl   17  --   2.70108526E+02  1.72734346E+01 -7.57568316E+00  7.84869301E+00
  22   22   22     Cl   17  --   2.10093961E+02  1.72105689E+01  2.79263536E+00  7.55944343E+00
  23   23   23     Cl   17  --   2.21447077E+02  1.74756261E+01 -1.03677163E+01  7.57287413E+00
  24   24   24     Cl   17  --   2.17262635E+02  2.23924805E+01  4.30033718E+00  7.55623462E+00
  25   25   25     Cl   17  --   2.05962713E+02  1.69856120E+01 -5.97362930E-01  7.54897804E+00
  26   26   26     Cl   17  --   2.47385867E+02  1.74577864E+01  2.35297465E+00  7.81432984E+00
  27   27   27     Cl   17  --   2.06651323E+02  1.72650833E+01 -2.32411015E+00  7.55945309E+00
  28   28   28     K    19  --   1.34262457E+02  1.78629493E+01 -2.13313045E-01  8.13528068E+00
  29   29   29     K    19  --   1.45397275E+02  1.94279808E+01 -1.43187032E-01  8.13808155E+00
  30   30   30     K    19  --   1.38590783E+02  1.99329721E+01 -5.80813943E+00  8.13677091E+00
  31   31   31     K    19  --   1.36377001E+02  1.81733313E+01 -6.28855009E+00  8.13843084E+00
  32   32   32     K    19  --   1.35413374E+02  1.87490822E+01  2.95543893E+00  8.12582446E+00
  33   33   33     Rb   37  --   1.84209040E+02  3.50276235E+01  1.43143586E+01  8.14317586E+00
  34   34   34     Rb   37  --   1.90121848E+02  3.49861725E+01  1.73052749E+00  8.13307268E+00
  35   35   35     Rb   37  --   1.86485285E+02  3.45210919E+01 -2.79951945E+00  8.13976220E+00
  36   36   36     Rb   37  --   1.90387730E+02  3.48285192E+01  4.13241654E+00  8.12534786E+00
  37   37   37     Rb   37  --   1.86108192E+02  3.48908342E+01 -5.43550872E+00  8.11902734E+00
  38   38   38     Rb   37  --   1.88003234E+02  3.53328861E+01  9.22712448E-01  8.12836445E+00
  39   39   39     Cs   55  --   2.59627121E+02  5.35614548E+01  5.32630970E-01  8.12994266E+00
  40   40   40     Cs   55  --   2.50943125E+02  5.29857771E+01  1.55345501E+01  8.13487766E+00
  41   41   41     Cs   55  --   2.56252961E+02  5.14509452E+01 -7.11229388E+00  8.13633110E+00
  42   42   42     Cs   55  --   2.63236483E+02  5.20599292E+01  3.14140177E+01  8.11729337E+00
  43   43   43     Cs   55  --   2.62688014E+02  5.25603321E+01 -3.46542364E+00  8.12844600E+00
  44   44   44     Au   79  --   1.93592190E+02  7.48664837E+01  2.27785038E+00  1.87224689E+01
  45   45   45     Au   79  --   2.10807627E+02  8.76959262E+01  1.54794832E+01  1.87282638E+01
  46   46   46     Au   79  --   1.95633714E+02  7.81519951E+01 -1.92049916E+01  1.87414813E+01
  47   47   47     Au   79  --   2.10598840E+02  7.41404077E+01 -2.66532602E+00  1.87247006E+01
  48   48   48     Au   79  --   1.91836136E+02  7.25460062E+01 -1.79845502E-01  1.87326252E+01
  49   49   49     Au   79  --   1.89049563E+02  7.80052477E+01 -4.02847353E+00  1.87373160E+01
  50   50   50     Tl   81  --   2.18873462E+02  7.76374121E+01  1.03408663E+01  1.42366923E+01
  51   51   51     Tl   81  --   1.93230641E+02  7.35688977E+01 -6.57150287E+00  1.42122583E+01
  52   52   52     Tl   81  --   2.20397708E+02  8.97075613E+01 -2.90275588E+01  1.42525766E+01
  53   53   53     Tl   81  --   2.18841208E+02  7.31305676E+01  5.66222336E+00  1.42366386E+01
  54   54   54     Tl   81  --   2.11904232E+02  8.70143226E+01  1.46706041E+01  1.42622491E+01
------------------------------------------------------------------------------------------------
  Sum                            1.05197007E+04  1.84055520E+03 -4.45332660E-12  5.21999991E+02
```

The error bar is the root of the sum of the squares of the two changes in each element's mean. It covers the settings and the choice between these two functionals, and not the choice of how to divide space.

| Element | First run (e) | Lighter settings (e) | HSE06 (e) | ± |
| --- | --- | --- | --- | --- |
| Cs | +0.866 | +0.868 | +0.871 | 0.003 |
| Rb | +0.865 | +0.866 | +0.869 | 0.003 |
| K | +0.861 | +0.861 | +0.865 | 0.004 |
| Tl | +0.732 | +0.734 | +0.760 | 0.026 |
| Au | +0.255 | +0.257 | +0.269 | 0.012 |
| Cl | -0.639 | -0.640 | -0.648 | 0.008 |
| F | -0.836 | -0.836 | -0.848 | 0.012 |

Hirshfeld's rule divides space otherwise. It shares the density at each point among the atoms in proportion to their free, neutral densities, and usually gives smaller charges. Here it was applied to the smooth valence density of the first run.

```
* Integrated atomic properties
# Integrable properties 1 to 4
# Id   cp   ncp   Name  Z   mult     Volume            Pop             Lap          electrons
  1    1    1      F    9   --   7.35316353E+01  9.33750863E+00 -1.81011295E+00  7.36995344E+00
  2    2    2      F    9   --   7.16412450E+01  9.34158612E+00 -1.80767677E+00  7.37797115E+00
  3    3    3      F    9   --   7.06309916E+01  9.32653254E+00 -1.88448359E+00  7.36419027E+00
  4    4    4      F    9   --   7.92099963E+01  9.42326427E+00 -1.71342548E+00  7.44461727E+00
  5    5    5      F    9   --   7.35063291E+01  9.36851112E+00 -1.79935680E+00  7.37643186E+00
  6    6    6      F    9   --   7.81108681E+01  9.39036011E+00 -1.75042672E+00  7.39147072E+00
  7    7    7      F    9   --   7.52901508E+01  9.39140993E+00 -1.76860646E+00  7.39112501E+00
  8    8    8      F    9   --   7.63847917E+01  9.37021419E+00 -1.80558902E+00  7.40905683E+00
  9    9    9      F    9   --   7.69140490E+01  9.34942725E+00 -1.81116668E+00  7.37384881E+00
  10   10   10     Cl   17  --   1.74296735E+02  1.71914439E+01 -1.25236169E+00  7.30727913E+00
  11   11   11     Cl   17  --   1.67837043E+02  1.68943805E+01 -7.93108686E-01  7.14845618E+00
  12   12   12     Cl   17  --   1.76324380E+02  1.70677500E+01 -1.23526909E+00  7.29439037E+00
  13   13   13     Cl   17  --   1.65271958E+02  1.73694958E+01 -8.30552340E-01  7.10916963E+00
  14   14   14     Cl   17  --   1.68624903E+02  1.68790146E+01 -1.21474459E+00  7.23731427E+00
  15   15   15     Cl   17  --   1.56896996E+02  1.66967442E+01 -7.27544833E-01  7.13302359E+00
  16   16   16     Cl   17  --   1.63533041E+02  1.74821950E+01 -7.58203982E-01  7.15895825E+00
  17   17   17     Cl   17  --   1.61866300E+02  1.68046265E+01 -7.64903848E-01  7.14653774E+00
  18   18   18     Cl   17  --   1.69422206E+02  1.69809613E+01 -1.21945139E+00  7.27930138E+00
  19   19   19     Cl   17  --   1.57338698E+02  1.86842731E+01 -8.65775766E-01  7.11949678E+00
  20   20   20     Cl   17  --   1.67237757E+02  1.72888176E+01 -8.40342792E-01  7.13563277E+00
  21   21   21     Cl   17  --   1.79766849E+02  1.88064616E+01 -1.30355133E+00  7.30718469E+00
  22   22   22     Cl   17  --   1.66317893E+02  1.69829798E+01 -7.17986056E-01  7.16023659E+00
  23   23   23     Cl   17  --   1.68440622E+02  1.68372949E+01 -7.43117767E-01  7.15533370E+00
  24   24   24     Cl   17  --   1.66716702E+02  1.67794063E+01 -7.37438847E-01  7.14148333E+00
  25   25   25     Cl   17  --   1.58559981E+02  1.69456333E+01 -7.78359706E-01  7.12577507E+00
  26   26   26     Cl   17  --   1.70683838E+02  1.74506540E+01 -1.26488181E+00  7.26760541E+00
  27   27   27     Cl   17  --   1.62126574E+02  1.72380874E+01 -7.58321842E-01  7.14636630E+00
  28   28   28     K    19  --   2.17188375E+02  1.90288193E+01  1.94551630E+00  8.78474922E+00
  29   29   29     K    19  --   2.32362457E+02  1.82434377E+01  1.81309270E+00  8.75239651E+00
  30   30   30     K    19  --   2.24025258E+02  1.87683438E+01  1.88965280E+00  8.75041961E+00
  31   31   31     K    19  --   2.13572335E+02  1.84956863E+01  1.94311607E+00  8.75989590E+00
  32   32   32     K    19  --   2.16320811E+02  1.84361936E+01  2.12638303E+00  8.72950620E+00
  33   33   33     Rb   37  --   2.72210378E+02  3.56974507E+01  1.71339098E+00  8.78879244E+00
  34   34   34     Rb   37  --   2.78721802E+02  3.53685952E+01  1.71528594E+00  8.74361165E+00
  35   35   35     Rb   37  --   2.73793727E+02  3.53581747E+01  1.80863090E+00  8.77827216E+00
  36   36   36     Rb   37  --   2.77806844E+02  3.53494318E+01  1.91978542E+00  8.74173088E+00
  37   37   37     Rb   37  --   2.66283600E+02  3.74639985E+01  1.90280632E+00  8.70457938E+00
  38   38   38     Rb   37  --   2.65949049E+02  3.81838358E+01  1.92607562E+00  8.72248909E+00
  39   39   39     Cs   55  --   3.53288768E+02  5.33667072E+01  1.81214843E+00  8.72826520E+00
  40   40   40     Cs   55  --   3.28457080E+02  5.33429159E+01  1.80975548E+00  8.72438624E+00
  41   41   41     Cs   55  --   3.42372562E+02  5.32973164E+01  1.84876851E+00  8.74152337E+00
  42   42   42     Cs   55  --   3.44057258E+02  5.34763018E+01  2.07205774E+00  8.73885577E+00
  43   43   43     Cs   55  --   3.39228986E+02  5.42658915E+01  1.81142479E+00  8.70614782E+00
  44   44   44     Au   79  --   1.88126161E+02  7.49937189E+01 -5.18825755E-01  1.88229806E+01
  45   45   45     Au   79  --   1.97453666E+02  7.30542176E+01 -5.77567283E-01  1.88038565E+01
  46   46   46     Au   79  --   1.90173446E+02  7.47425882E+01 -6.11185476E-01  1.88141971E+01
  47   47   47     Au   79  --   2.00508383E+02  7.79251025E+01 -5.95704203E-01  1.88049059E+01
  48   48   48     Au   79  --   1.83826018E+02  7.79656544E+01 -6.60141009E-01  1.87835577E+01
  49   49   49     Au   79  --   1.80402538E+02  7.80366256E+01 -6.08989050E-01  1.88043217E+01
  50   50   50     Tl   81  --   2.65474904E+02  8.74424463E+01  1.29666087E+00  1.46889378E+01
  51   51   51     Tl   81  --   2.30850361E+02  7.90791661E+01  1.65501515E+00  1.47090115E+01
  52   52   52     Tl   81  --   2.49076905E+02  7.99050106E+01  1.02162187E+00  1.46216970E+01
  53   53   53     Tl   81  --   2.57374258E+02  7.48577521E+01  1.38503430E+00  1.46817913E+01
  54   54   54     Tl   81  --   2.54312247E+02  7.66677783E+01  1.11295041E+00  1.46969103E+01
------------------------------------------------------------------------------------------------
  Sum                            1.05197007E+04  1.82749219E+03 -1.17513177E-09  5.21999999E+02
```

critic2 took 65.3 s, reading the grids included, with 16 threads (AMD EPYC).

| Element | Valence | Mean N | Hirshfeld charge (e) | Bader charge (e) |
| --- | --- | --- | --- | --- |
| Cs | 9 | 8.728 | +0.272 | +0.866 |
| Rb | 9 | 8.747 | +0.253 | +0.865 |
| K | 9 | 8.755 | +0.245 | +0.861 |
| Tl | 15 | 14.680 | +0.320 | +0.732 |
| Au | 19 | 18.806 | +0.194 | +0.255 |
| Cl | 7 | 7.187 | -0.187 | -0.639 |
| F | 7 | 7.389 | -0.389 | -0.836 |

The nominal charges are oxidation states that were assumed with the composition, and not calculated, so they need not be this structure's. Against them the mean Bader charges are Cs +0.87 for +1 (87%), Rb +0.87 for +1 (87%), K +0.86 for +1 (86%), Tl +0.73 for +1 (73%), Au +0.26 for +1 (26%), Cl -0.64 for -1 (64%) and F -0.84 for -1 (84%).

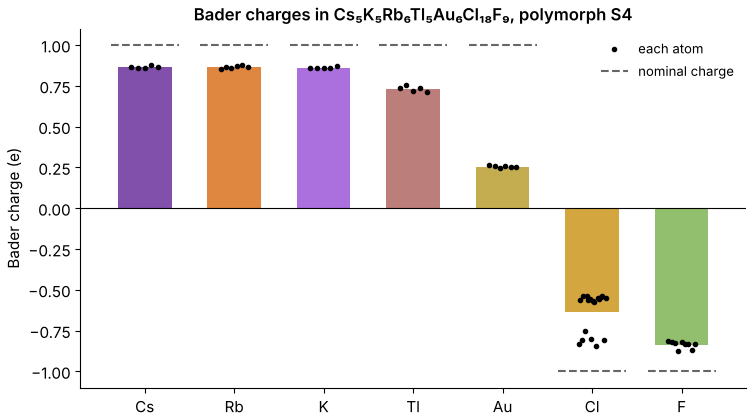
The Bader charge of each atom (dots) and each element's mean (bars), with the assumed nominal charges (dashed).

Neighbours are pairs with no third atom in the sphere that they span, and within 1.2 times either atom's nearest distance, with each distance scaled by the two covalent radii. A contact with under a fifth of the density of the densest one between the same elements is left out, as is one whose line dips twice. Along each pair's straight line the density of all electrons was interpolated, and its least value found. That lies close to the bond critical point of an unbent bond. It is low where closed shells touch, and higher where electrons are shared. Its place divides the distance into two radii.

| Pair | Distance (Å) | In the cell | Least density (e/Å³) | First radius (Å) | Second radius (Å) |
| --- | --- | --- | --- | --- | --- |
| Au5–Cl6 | 2.277 | 1 | 0.731 | 1.14 | 1.14 |
| Au3–Cl8 | 2.280 | 1 | 0.724 | 1.14 | 1.14 |
| Au5–Cl15 | 2.280 | 1 | 0.729 | 1.14 | 1.14 |
| Au6–Cl18 | 2.281 | 1 | 0.725 | 1.14 | 1.14 |
| Au3–Cl7 | 2.282 | 1 | 0.719 | 1.14 | 1.14 |
| Au4–Cl14 | 2.289 | 1 | 0.712 | 1.14 | 1.14 |
| Au2–Cl10 | 2.292 | 1 | 0.703 | 1.15 | 1.15 |
| Au6–Cl16 | 2.292 | 1 | 0.707 | 1.15 | 1.15 |
| Au1–Cl13 | 2.295 | 1 | 0.707 | 1.15 | 1.15 |
| Au2–Cl4 | 2.296 | 1 | 0.703 | 1.15 | 1.15 |
| Au1–Cl2 | 2.300 | 1 | 0.694 | 1.15 | 1.15 |
| Au4–Cl11 | 2.300 | 1 | 0.693 | 1.15 | 1.15 |
| Tl1–F1 | 2.298 | 1 | 0.398 | 1.24 | 1.06 |
| Tl2–F2 | 2.331 | 1 | 0.370 | 1.26 | 1.07 |
| Tl3–F3 | 2.355 | 1 | 0.351 | 1.27 | 1.08 |
| Tl4–F9 | 2.366 | 1 | 0.342 | 1.28 | 1.09 |
| Tl2–F5 | 2.372 | 1 | 0.336 | 1.28 | 1.09 |
| Tl5–F6 | 2.375 | 1 | 0.336 | 1.28 | 1.09 |
| Tl4–F7 | 2.393 | 1 | 0.321 | 1.29 | 1.10 |
| Au1–Au6 | 2.939 | 1 | 0.242 | 1.47 | 1.47 |
| K1–F3 | 2.496 | 1 | 0.171 | 1.30 | 1.20 |
| K2–F2 | 2.500 | 1 | 0.169 | 1.30 | 1.20 |
| K5–F5 | 2.511 | 1 | 0.165 | 1.31 | 1.21 |
| K2–F5 | 2.521 | 1 | 0.162 | 1.31 | 1.21 |
| K5–F1 | 2.527 | 1 | 0.158 | 1.31 | 1.21 |
| K1–F5 | 2.543 | 1 | 0.153 | 1.32 | 1.22 |
| K3–F4 | 2.550 | 1 | 0.154 | 1.33 | 1.22 |
| K4–F9 | 2.565 | 1 | 0.148 | 1.33 | 1.23 |
| K4–F7 | 2.582 | 1 | 0.140 | 1.34 | 1.24 |
| K3–F6 | 2.593 | 1 | 0.137 | 1.35 | 1.24 |
| K4–F8 | 2.593 | 1 | 0.140 | 1.35 | 1.24 |
| K5–F9 | 2.623 | 1 | 0.127 | 1.36 | 1.26 |
| K3–F8 | 2.629 | 1 | 0.127 | 1.37 | 1.26 |
| K5–F8 | 2.675 | 1 | 0.117 | 1.39 | 1.28 |
| K5–F3 | 2.809 | 1 | 0.084 | 1.43 | 1.38 |
| Rb4–F4 | 2.618 | 1 | 0.170 | 1.39 | 1.23 |
| Rb4–F2 | 2.639 | 1 | 0.159 | 1.43 | 1.21 |
| Rb2–F4 | 2.643 | 1 | 0.160 | 1.40 | 1.24 |
| Rb6–F4 | 2.644 | 1 | 0.161 | 1.40 | 1.24 |
| Rb5–F3 | 2.648 | 1 | 0.157 | 1.43 | 1.22 |
| Rb6–F1 | 2.697 | 1 | 0.141 | 1.46 | 1.24 |
| Rb3–F7 | 2.744 | 1 | 0.127 | 1.45 | 1.29 |
| Rb5–F1 | 2.812 | 1 | 0.109 | 1.49 | 1.32 |
| Rb5–F8 | 2.825 | 1 | 0.108 | 1.50 | 1.33 |
| Rb6–F8 | 3.000 | 1 | 0.075 | 1.59 | 1.41 |
| Tl5–Cl5 | 2.932 | 1 | 0.196 | 1.47 | 1.47 |
| Tl4–Cl3 | 3.053 | 1 | 0.157 | 1.50 | 1.56 |
| Tl1–Cl4 | 3.322 | 1 | 0.091 | 1.66 | 1.66 |
| Tl1–Cl16 | 3.330 | 1 | 0.093 | 1.67 | 1.67 |
| Cs5–F2 | 2.842 | 1 | 0.141 | 1.59 | 1.25 |
| Cs4–F7 | 2.891 | 1 | 0.128 | 1.62 | 1.27 |
| Cs3–F6 | 2.901 | 1 | 0.126 | 1.62 | 1.28 |
| Cs4–F6 | 2.911 | 1 | 0.121 | 1.63 | 1.28 |
| Cs1–F9 | 2.935 | 1 | 0.117 | 1.64 | 1.29 |
| Cs2–F3 | 3.033 | 1 | 0.097 | 1.70 | 1.33 |
| Tl2–Au5 | 3.114 | 1 | 0.173 | 1.53 | 1.59 |
| Tl1–Au6 | 3.177 | 1 | 0.153 | 1.56 | 1.62 |
| Tl2–Au2 | 3.203 | 1 | 0.151 | 1.60 | 1.60 |
| Tl2–Au3 | 3.321 | 1 | 0.124 | 1.66 | 1.66 |
| Tl5–Au1 | 3.461 | 1 | 0.094 | 1.73 | 1.73 |
| Tl4–Au3 | 3.464 | 1 | 0.097 | 1.73 | 1.73 |
| Tl1–Au2 | 3.792 | 1 | 0.055 | 1.86 | 1.93 |
| Tl1–Tl2 | 3.499 | 1 | 0.090 | 1.71 | 1.78 |
| K3–Cl17 | 3.046 | 1 | 0.100 | 1.43 | 1.61 |
| K1–Cl6 | 3.071 | 1 | 0.088 | 1.44 | 1.63 |
| K3–Cl10 | 3.072 | 1 | 0.093 | 1.44 | 1.63 |
| K2–Cl17 | 3.078 | 1 | 0.094 | 1.45 | 1.63 |
| K2–Cl12 | 3.084 | 1 | 0.093 | 1.45 | 1.63 |
| K1–Cl18 | 3.142 | 1 | 0.075 | 1.48 | 1.67 |
| K4–Cl10 | 3.161 | 1 | 0.076 | 1.49 | 1.68 |
| K2–Cl11 | 3.173 | 1 | 0.076 | 1.49 | 1.68 |
| K1–Cl9 | 3.205 | 1 | 0.071 | 1.51 | 1.70 |
| K5–Cl1 | 3.207 | 1 | 0.073 | 1.51 | 1.70 |
| K4–Cl1 | 3.232 | 1 | 0.070 | 1.49 | 1.75 |
| K4–Cl15 | 3.242 | 1 | 0.066 | 1.52 | 1.72 |
| K1–Cl11 | 3.274 | 1 | 0.061 | 1.54 | 1.74 |
| K3–Cl12 | 3.448 | 1 | 0.044 | 1.59 | 1.86 |
| K1–Cl4 | 3.484 | 1 | 0.037 | 1.60 | 1.88 |
| Rb5–Cl16 | 3.186 | 1 | 0.092 | 1.56 | 1.62 |
| Rb3–Cl17 | 3.196 | 1 | 0.095 | 1.57 | 1.63 |
| Rb1–Cl1 | 3.232 | 1 | 0.090 | 1.58 | 1.65 |
| Rb1–Cl9 | 3.241 | 1 | 0.088 | 1.59 | 1.65 |
| Rb1–Cl13 | 3.250 | 1 | 0.083 | 1.59 | 1.66 |
| Rb2–Cl12 | 3.254 | 1 | 0.085 | 1.59 | 1.66 |
| Rb3–Cl3 | 3.259 | 1 | 0.084 | 1.60 | 1.66 |
| Rb6–Cl1 | 3.261 | 1 | 0.086 | 1.60 | 1.66 |
| Rb4–Cl16 | 3.269 | 1 | 0.080 | 1.60 | 1.67 |
| Rb3–Cl6 | 3.277 | 1 | 0.080 | 1.61 | 1.67 |
| Rb4–Cl15 | 3.277 | 1 | 0.079 | 1.61 | 1.67 |
| Rb2–Cl7 | 3.287 | 1 | 0.070 | 1.64 | 1.64 |
| Rb1–Cl15 | 3.308 | 1 | 0.072 | 1.62 | 1.69 |
| Rb3–Cl8 | 3.311 | 1 | 0.075 | 1.62 | 1.69 |
| Rb2–Cl9 | 3.312 | 1 | 0.076 | 1.62 | 1.69 |
| Rb6–Cl9 | 3.321 | 1 | 0.074 | 1.63 | 1.69 |
| Rb2–Cl10 | 3.324 | 1 | 0.072 | 1.63 | 1.70 |
| Rb2–Cl5 | 3.332 | 1 | 0.073 | 1.63 | 1.70 |
| Rb5–Cl17 | 3.333 | 1 | 0.073 | 1.63 | 1.70 |
| Rb1–Cl11 | 3.385 | 1 | 0.062 | 1.66 | 1.73 |
| Rb4–Cl17 | 3.403 | 1 | 0.062 | 1.67 | 1.74 |
| Rb4–Cl8 | 3.412 | 1 | 0.060 | 1.67 | 1.74 |
| Rb3–Cl14 | 3.456 | 1 | 0.056 | 1.69 | 1.76 |
| Rb5–Cl3 | 3.479 | 1 | 0.055 | 1.70 | 1.77 |
| Rb1–Cl7 | 3.507 | 1 | 0.051 | 1.72 | 1.79 |
| Rb1–Cl10 | 3.523 | 1 | 0.046 | 1.73 | 1.80 |
| Rb2–Cl2 | 3.610 | 1 | 0.035 | 1.80 | 1.80 |
| Cs2–Cl5 | 3.323 | 1 | 0.101 | 1.69 | 1.63 |
| Cs3–Cl12 | 3.344 | 1 | 0.099 | 1.71 | 1.64 |
| Cs4–Cl18 | 3.344 | 1 | 0.096 | 1.71 | 1.64 |
| Cs1–Cl3 | 3.361 | 1 | 0.095 | 1.71 | 1.65 |
| Cs2–Cl18 | 3.384 | 1 | 0.091 | 1.73 | 1.66 |
| Cs2–Cl3 | 3.395 | 1 | 0.090 | 1.73 | 1.66 |
| Cs2–Cl8 | 3.411 | 1 | 0.081 | 1.74 | 1.67 |
| Cs3–Cl4 | 3.413 | 1 | 0.085 | 1.74 | 1.67 |
| Cs1–Cl1 | 3.420 | 1 | 0.086 | 1.74 | 1.68 |
| Cs3–Cl13 | 3.422 | 1 | 0.085 | 1.75 | 1.68 |
| Cs4–Cl7 | 3.482 | 1 | 0.074 | 1.78 | 1.71 |
| Cs1–Cl16 | 3.483 | 1 | 0.072 | 1.78 | 1.71 |
| Cs1–Cl12 | 3.490 | 1 | 0.076 | 1.78 | 1.71 |
| Cs5–Cl1 | 3.503 | 1 | 0.074 | 1.79 | 1.72 |
| Cs5–Cl8 | 3.505 | 1 | 0.070 | 1.79 | 1.72 |
| Cs2–Cl9 | 3.511 | 1 | 0.072 | 1.79 | 1.72 |
| Cs5–Cl14 | 3.564 | 1 | 0.064 | 1.82 | 1.75 |
| Cs5–Cl12 | 3.567 | 1 | 0.066 | 1.82 | 1.75 |
| Cs3–Cl3 | 3.598 | 1 | 0.063 | 1.83 | 1.76 |
| Cs1–Cl2 | 3.646 | 1 | 0.055 | 1.86 | 1.79 |
| Cs5–Cl2 | 3.655 | 1 | 0.055 | 1.86 | 1.79 |
| Cs4–Cl6 | 3.662 | 1 | 0.051 | 1.87 | 1.79 |
| Cs2–Cl13 | 3.745 | 1 | 0.045 | 1.91 | 1.84 |
| Cs1–Cl15 | 3.757 | 1 | 0.043 | 1.92 | 1.84 |
| Cs3–Cl18 | 3.761 | 1 | 0.044 | 1.92 | 1.84 |
| Cs5–Cl5 | 3.816 | 1 | 0.041 | 1.95 | 1.87 |
| Cs4–Cl2 | 3.871 | 1 | 0.035 | 1.97 | 1.90 |
| K1–Au4 | 3.503 | 1 | 0.049 | 1.61 | 1.89 |
| K4–Au5 | 3.503 | 1 | 0.048 | 1.61 | 1.89 |
| Cs3–Au1 | 3.808 | 1 | 0.052 | 1.90 | 1.90 |
| Cs3–Au2 | 3.871 | 1 | 0.047 | 1.94 | 1.94 |
| Cs2–Au6 | 3.879 | 1 | 0.047 | 1.94 | 1.94 |
| Cs1–Au1 | 3.892 | 1 | 0.043 | 1.95 | 1.95 |
| Cs5–Au4 | 3.993 | 1 | 0.038 | 2.00 | 2.00 |
| Rb6–Au6 | 3.617 | 1 | 0.051 | 1.74 | 1.88 |
| Rb3–Au5 | 3.647 | 1 | 0.049 | 1.71 | 1.93 |
| Rb3–Au3 | 3.670 | 1 | 0.048 | 1.72 | 1.95 |
| Rb1–Au3 | 3.694 | 1 | 0.045 | 1.74 | 1.96 |
| Rb4–Au5 | 3.785 | 1 | 0.040 | 1.78 | 2.01 |
| Rb3–Au4 | 4.043 | 1 | 0.027 | 1.90 | 2.14 |
| Cs4–Tl3 | 3.858 | 1 | 0.049 | 1.93 | 1.93 |
| Cs5–Tl5 | 4.013 | 1 | 0.035 | 2.01 | 2.01 |
| Cs4–Tl1 | 4.405 | 1 | 0.017 | 2.16 | 2.25 |
| Cs3–Tl4 | 4.459 | 1 | 0.016 | 2.18 | 2.27 |
| K4–K5 | 3.408 | 1 | 0.028 | 1.70 | 1.70 |
| K5–Tl3 | 3.652 | 1 | 0.033 | 1.68 | 1.97 |
| K4–Tl3 | 3.882 | 1 | 0.024 | 1.75 | 2.14 |
| K2–Tl5 | 4.083 | 1 | 0.018 | 1.84 | 2.25 |
| Rb1–Tl4 | 3.849 | 1 | 0.036 | 1.81 | 2.04 |
| Rb2–Tl3 | 4.239 | 1 | 0.019 | 1.99 | 2.25 |
| Rb3–Tl5 | 4.370 | 1 | 0.016 | 2.05 | 2.32 |
| K5–Rb5 | 3.675 | 1 | 0.024 | 1.76 | 1.91 |
| K4–Rb1 | 4.490 | 1 | 0.013 | 2.16 | 2.33 |
| Cs1–Cs5 | 4.155 | 1 | 0.024 | 2.08 | 2.08 |
| Cs2–Cs3 | 4.344 | 1 | 0.017 | 2.17 | 2.17 |
| Cs1–Cs3 | 4.551 | 1 | 0.013 | 2.28 | 2.28 |
| Rb1–Rb6 | 4.082 | 1 | 0.015 | 2.04 | 2.04 |
| Cs2–K1 | 3.908 | 1 | 0.021 | 2.11 | 1.80 |
| Cs5–K5 | 4.564 | 1 | 0.008 | 2.46 | 2.10 |
| Cs5–Rb2 | 4.211 | 1 | 0.014 | 2.19 | 2.02 |
| Cs2–Rb4 | 4.400 | 1 | 0.010 | 2.29 | 2.11 |

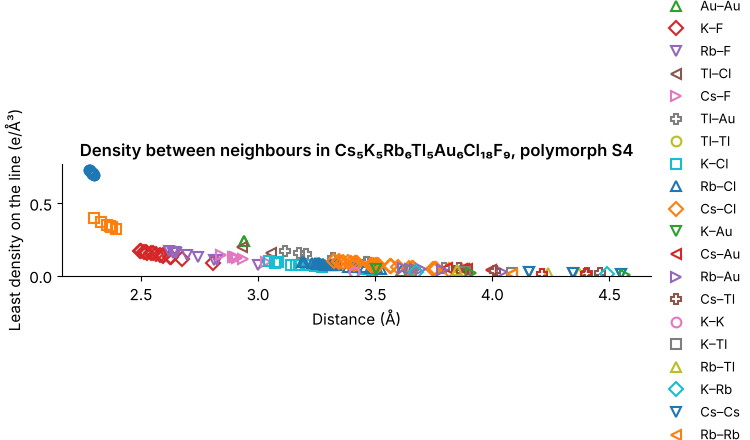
The least electron density on the straight line between each pair of neighbours, against their distance.

This is the density in e/Å³ along the densest contact of each pair of elements, against the share of the way from the first atom to the second.

| Share | Au–Cl, 2.28 Å | Tl–F, 2.30 Å | Au–Au, 2.94 Å | K–F, 2.50 Å | Rb–F, 2.62 Å | Tl–Cl, 2.93 Å | Cs–F, 2.84 Å | Tl–Au, 3.11 Å | Tl–Tl, 3.50 Å | K–Cl, 3.05 Å | Rb–Cl, 3.20 Å | Cs–Cl, 3.32 Å | K–Au, 3.50 Å | Cs–Au, 3.81 Å | Rb–Au, 3.62 Å | Cs–Tl, 3.86 Å | K–K, 3.41 Å | K–Tl, 3.65 Å | Rb–Tl, 3.85 Å | K–Rb, 3.68 Å | Cs–Cs, 4.16 Å | Rb–Rb, 4.08 Å | Cs–K, 3.91 Å | Cs–Rb, 4.21 Å |
| --- | --- | --- | --- | --- | --- | --- | --- | --- | --- | --- | --- | --- | --- | --- | --- | --- | --- | --- | --- | --- | --- | --- | --- | --- |
| 0.15 | 45.8 | 42.4 | 17.9 | 5.59 | 14.5 | 19.4 | 21.7 | 16.5 | 11.7 | 4.22 | 5.71 | 11.2 | 3.59 | 5.8 | 3.73 | 5.45 | 3.72 | 3.36 | 3.17 | 3.33 | 3.87 | 2.76 | 5.13 | 3.65 |
| 0.20 | 16.4 | 17.3 | 7.57 | 3.81 | 4.15 | 8.09 | 5.94 | 6.43 | 3.98 | 2.74 | 2.49 | 2.95 | 1.91 | 1.84 | 1.87 | 1.78 | 2.05 | 1.65 | 1.59 | 1.61 | 1.44 | 1.33 | 1.71 | 1.38 |
| 0.25 | 8.13 | 8.75 | 3.27 | 2.57 | 2.35 | 3.24 | 2.29 | 2.45 | 1.43 | 1.43 | 1.41 | 1.42 | 0.824 | 0.958 | 0.935 | 0.928 | 0.914 | 0.674 | 0.732 | 0.648 | 0.721 | 0.564 | 0.88 | 0.683 |
| 0.30 | 3.99 | 4.25 | 1.48 | 1.5 | 1.46 | 1.37 | 1.3 | 1.02 | 0.591 | 0.672 | 0.73 | 0.814 | 0.333 | 0.49 | 0.425 | 0.471 | 0.376 | 0.259 | 0.308 | 0.244 | 0.335 | 0.22 | 0.435 | 0.311 |
| 0.35 | 2.02 | 2.08 | 0.737 | 0.809 | 0.859 | 0.641 | 0.803 | 0.489 | 0.281 | 0.309 | 0.359 | 0.447 | 0.137 | 0.237 | 0.188 | 0.226 | 0.153 | 0.102 | 0.128 | 0.0948 | 0.147 | 0.085 | 0.202 | 0.134 |
| 0.40 | 1.16 | 1.08 | 0.415 | 0.431 | 0.487 | 0.345 | 0.479 | 0.274 | 0.153 | 0.155 | 0.181 | 0.24 | 0.0669 | 0.115 | 0.0887 | 0.109 | 0.0668 | 0.0479 | 0.0585 | 0.0422 | 0.0647 | 0.0352 | 0.0918 | 0.0569 |
| 0.45 | 0.816 | 0.627 | 0.28 | 0.245 | 0.28 | 0.225 | 0.282 | 0.189 | 0.102 | 0.103 | 0.108 | 0.138 | 0.0489 | 0.0648 | 0.0546 | 0.0606 | 0.0357 | 0.0335 | 0.0374 | 0.0261 | 0.0321 | 0.0184 | 0.044 | 0.026 |
| 0.50 | 0.731 | 0.436 | 0.242 | 0.176 | 0.187 | 0.196 | 0.177 | 0.175 | 0.0903 | 0.108 | 0.0962 | 0.102 | 0.0575 | 0.0523 | 0.0539 | 0.0492 | 0.0284 | 0.0376 | 0.0396 | 0.0246 | 0.0235 | 0.0145 | 0.0253 | 0.0155 |
| 0.55 | 0.796 | 0.401 | 0.277 | 0.186 | 0.173 | 0.232 | 0.141 | 0.214 | 0.112 | 0.157 | 0.128 | 0.115 | 0.0899 | 0.0649 | 0.0787 | 0.063 | 0.0366 | 0.0578 | 0.06 | 0.0355 | 0.0316 | 0.0188 | 0.0212 | 0.0158 |
| 0.60 | 0.968 | 0.493 | 0.408 | 0.273 | 0.232 | 0.334 | 0.166 | 0.323 | 0.173 | 0.259 | 0.209 | 0.177 | 0.16 | 0.107 | 0.14 | 0.106 | 0.069 | 0.104 | 0.106 | 0.0699 | 0.0637 | 0.0362 | 0.0296 | 0.0286 |
| 0.65 | 1.24 | 0.751 | 0.729 | 0.473 | 0.391 | 0.532 | 0.27 | 0.574 | 0.309 | 0.446 | 0.367 | 0.31 | 0.305 | 0.203 | 0.268 | 0.2 | 0.158 | 0.21 | 0.199 | 0.16 | 0.145 | 0.0871 | 0.0642 | 0.0701 |
| 0.70 | 1.57 | 1.3 | 1.48 | 0.9 | 0.742 | 0.864 | 0.518 | 1.15 | 0.621 | 0.763 | 0.651 | 0.564 | 0.647 | 0.427 | 0.565 | 0.409 | 0.384 | 0.463 | 0.406 | 0.379 | 0.332 | 0.223 | 0.171 | 0.186 |
| 0.75 | 1.92 | 2.35 | 3.27 | 1.78 | 1.5 | 1.35 | 1.1 | 2.56 | 1.44 | 1.24 | 1.11 | 0.997 | 1.53 | 1.03 | 1.33 | 0.941 | 0.927 | 1.15 | 0.931 | 0.866 | 0.717 | 0.568 | 0.482 | 0.493 |
| 0.80 | 2.64 | 4.34 | 7.6 | 3.55 | 3.09 | 1.88 | 2.41 | 6.16 | 3.96 | 1.81 | 1.71 | 1.6 | 4.01 | 2.84 | 3.5 | 2.6 | 2.07 | 3.29 | 2.6 | 1.79 | 1.43 | 1.33 | 1.3 | 1.21 |
| 0.85 | 8.21 | 7.7 | 17.9 | 6.86 | 6.21 | 2.92 | 5.23 | 15.1 | 11.7 | 2.66 | 2.42 | 2.27 | 10.9 | 8.45 | 9.78 | 8.42 | 3.74 | 10.2 | 8.48 | 3.58 | 3.87 | 2.75 | 2.98 | 2.57 |

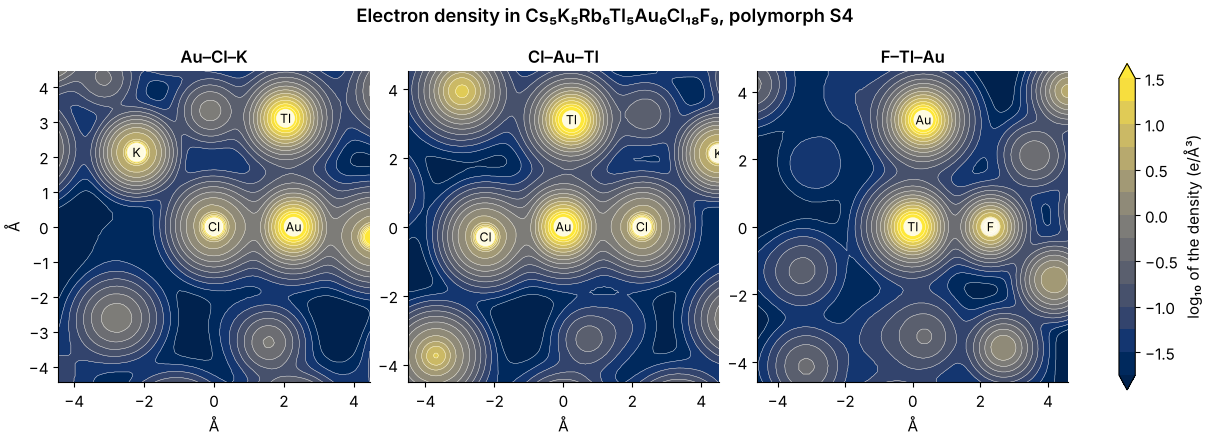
The density of all electrons in planes through Au–Cl–K, Cl–Au–Tl and F–Tl–Au, with contours a quarter of a decade apart. Atoms within 0.35 Å of a plane are labelled.

The electron localisation function, ELF, is near 1 where electrons pair, 0.5 in a uniform gas, and near 0 between closed shells. It was found from the smooth valence orbitals on a grid of 70×80×80 points, so it is only qualitative near a nucleus, and means nothing inside the cores. These are its values along the same lines.

| Share | Au–Cl | Tl–F | Au–Au | K–F | Rb–F | Tl–Cl | Cs–F | Tl–Au | Tl–Tl | K–Cl | Rb–Cl | Cs–Cl | K–Au | Cs–Au | Rb–Au | Cs–Tl | K–K | K–Tl | Rb–Tl | K–Rb | Cs–Cs | Rb–Rb | Cs–K | Cs–Rb |
| --- | --- | --- | --- | --- | --- | --- | --- | --- | --- | --- | --- | --- | --- | --- | --- | --- | --- | --- | --- | --- | --- | --- | --- | --- |
| 0.25 | 0.57 | 0.15 | 0.54 | 0.87 | 0.88 | 0.20 | 0.88 | 0.24 | 0.34 | 0.86 | 0.89 | 0.90 | 0.83 | 0.90 | 0.88 | 0.91 | 0.84 | 0.81 | 0.86 | 0.81 | 0.90 | 0.84 | 0.91 | 0.90 |
| 0.30 | 0.47 | 0.16 | 0.46 | 0.86 | 0.88 | 0.32 | 0.90 | 0.35 | 0.41 | 0.79 | 0.84 | 0.89 | 0.66 | 0.85 | 0.79 | 0.86 | 0.71 | 0.60 | 0.75 | 0.57 | 0.84 | 0.68 | 0.85 | 0.83 |
| 0.35 | 0.34 | 0.24 | 0.37 | 0.77 | 0.84 | 0.35 | 0.88 | 0.34 | 0.34 | 0.48 | 0.67 | 0.82 | 0.26 | 0.71 | 0.53 | 0.74 | 0.37 | 0.18 | 0.41 | 0.18 | 0.68 | 0.33 | 0.72 | 0.68 |
| 0.40 | 0.23 | 0.30 | 0.29 | 0.50 | 0.65 | 0.24 | 0.79 | 0.23 | 0.24 | 0.13 | 0.27 | 0.55 | 0.04 | 0.33 | 0.13 | 0.35 | 0.07 | 0.03 | 0.08 | 0.03 | 0.28 | 0.06 | 0.40 | 0.33 |
| 0.45 | 0.21 | 0.24 | 0.20 | 0.16 | 0.31 | 0.14 | 0.51 | 0.16 | 0.13 | 0.04 | 0.06 | 0.17 | 0.02 | 0.05 | 0.03 | 0.06 | 0.01 | 0.01 | 0.02 | 0.01 | 0.03 | 0.01 | 0.08 | 0.05 |
| 0.50 | 0.33 | 0.14 | 0.15 | 0.04 | 0.07 | 0.14 | 0.16 | 0.15 | 0.10 | 0.08 | 0.05 | 0.06 | 0.06 | 0.03 | 0.04 | 0.04 | 0.01 | 0.02 | 0.05 | 0.01 | 0.01 | 0.01 | 0.01 | 0.01 |
| 0.55 | 0.57 | 0.13 | 0.18 | 0.07 | 0.05 | 0.30 | 0.05 | 0.23 | 0.21 | 0.35 | 0.21 | 0.12 | 0.17 | 0.07 | 0.15 | 0.14 | 0.01 | 0.08 | 0.25 | 0.02 | 0.03 | 0.01 | 0.01 | 0.01 |
| 0.60 | 0.75 | 0.28 | 0.27 | 0.26 | 0.18 | 0.60 | 0.09 | 0.32 | 0.36 | 0.69 | 0.59 | 0.42 | 0.28 | 0.18 | 0.30 | 0.41 | 0.09 | 0.21 | 0.49 | 0.12 | 0.26 | 0.06 | 0.01 | 0.04 |
| 0.65 | 0.82 | 0.56 | 0.36 | 0.58 | 0.47 | 0.80 | 0.33 | 0.38 | 0.42 | 0.82 | 0.80 | 0.74 | 0.34 | 0.28 | 0.37 | 0.50 | 0.40 | 0.30 | 0.48 | 0.48 | 0.67 | 0.35 | 0.10 | 0.31 |
| 0.70 | 0.82 | 0.76 | 0.46 | 0.77 | 0.72 | 0.86 | 0.64 | 0.44 | 0.44 | 0.87 | 0.86 | 0.84 | 0.40 | 0.35 | 0.41 | 0.49 | 0.72 | 0.38 | 0.46 | 0.77 | 0.83 | 0.68 | 0.48 | 0.66 |
| 0.75 | 0.76 | 0.82 | 0.54 | 0.83 | 0.82 | 0.87 | 0.79 | 0.52 | 0.36 | 0.88 | 0.88 | 0.88 | 0.48 | 0.44 | 0.47 | 0.46 | 0.85 | 0.36 | 0.43 | 0.88 | 0.90 | 0.84 | 0.77 | 0.83 |

| Pair | Mean ELF where the density is least |
| --- | --- |
| Au–Cl | 0.33 |
| Tl–F | 0.11 |
| Au–Au | 0.15 |
| K–F | 0.04 |
| Rb–F | 0.04 |
| Tl–Cl | 0.09 |
| Cs–F | 0.04 |
| Tl–Au | 0.10 |
| Tl–Tl | 0.10 |
| K–Cl | 0.03 |
| Rb–Cl | 0.03 |
| Cs–Cl | 0.04 |
| K–Au | 0.02 |
| Cs–Au | 0.03 |
| Rb–Au | 0.02 |
| Cs–Tl | 0.02 |
| K–K | 0.01 |
| K–Tl | 0.01 |
| Rb–Tl | 0.01 |
| K–Rb | 0.01 |
| Cs–Cs | 0.01 |
| Rb–Rb | 0.01 |
| Cs–K | 0.01 |
| Cs–Rb | 0.00 |

Its maxima above 0.6 that lie over 0.45 Å from every nucleus mark bonding pairs, lone pairs, or the closed outer shell of an anion or a cation. One this close to a heavy atom can lie inside its core. In a void with almost no density the function is unreliable. Those over 0.5 Å beyond the nearest atom's covalent radius aren't listed. This is the highest beside each site.

| Nearest site | ELF | Fractional position | Distance (Å) | Next nearest | Its distance (Å) |
| --- | --- | --- | --- | --- | --- |
| Cs4 | 0.92 | 0.043 0.538 0.025 | 0.89 | F7 | 2.62 |
| Cs5 | 0.92 | 0.729 0.000 0.988 | 0.86 | F2 | 2.57 |
| Cs3 | 0.91 | 0.271 0.212 0.825 | 0.91 | F6 | 2.63 |
| Cs1 | 0.91 | 0.486 0.938 0.550 | 0.86 | F9 | 2.60 |
| Cs2 | 0.91 | 0.043 0.175 0.388 | 0.88 | Cl5 | 2.79 |
| Cl15 | 0.91 | 0.600 0.912 0.350 | 0.79 | Rb4 | 2.57 |
| Cl4 | 0.91 | 0.343 0.438 0.750 | 0.80 | Au2 | 2.66 |
| Cl16 | 0.91 | 0.614 0.125 0.538 | 0.79 | Au6 | 2.65 |
| Cl13 | 0.91 | 0.857 0.025 0.488 | 0.78 | Au1 | 2.57 |
| Cl14 | 0.91 | 0.814 0.712 0.888 | 0.80 | Au4 | 2.65 |
| Cl6 | 0.91 | 0.243 0.625 0.912 | 0.75 | K1 | 2.50 |
| Cl18 | 0.91 | 0.029 0.450 0.800 | 0.80 | Au6 | 2.60 |
| Cl8 | 0.91 | 0.843 0.938 0.138 | 0.82 | Au3 | 2.64 |
| Cl11 | 0.91 | 0.014 0.800 0.638 | 0.80 | Au4 | 2.59 |
| Cl10 | 0.91 | 0.586 0.575 0.212 | 0.77 | Au2 | 2.60 |
| Cl7 | 0.90 | 0.771 0.525 0.125 | 0.80 | Au3 | 2.62 |
| Cl2 | 0.90 | 0.857 0.250 0.925 | 0.77 | Au1 | 2.66 |
| Rb4 | 0.90 | 0.614 0.075 0.212 | 0.78 | F4 | 2.19 |
| Rb6 | 0.90 | 0.614 0.412 0.462 | 0.77 | F4 | 2.35 |
| Rb3 | 0.90 | 0.200 0.875 0.200 | 0.76 | F7 | 2.49 |
| Rb2 | 0.90 | 0.729 0.250 0.150 | 0.78 | F4 | 2.29 |
| Rb5 | 0.90 | 0.300 0.275 0.388 | 0.78 | F3 | 2.35 |
| Rb1 | 0.90 | 0.786 0.775 0.462 | 0.74 | Cl15 | 2.81 |
| Cl5 | 0.89 | 0.043 0.188 0.225 | 0.76 | Cs2 | 2.84 |
| Cl17 | 0.88 | 0.271 0.025 0.175 | 0.79 | Rb3 | 2.45 |
| Cl9 | 0.88 | 0.971 0.488 0.500 | 0.80 | K1 | 2.48 |
| Cl3 | 0.88 | 0.200 0.088 0.500 | 0.77 | Cs2 | 2.80 |
| Cl12 | 0.88 | 0.471 0.112 0.850 | 0.79 | Cs1 | 2.83 |
| K4 | 0.88 | 0.400 0.712 0.362 | 0.68 | F7 | 2.32 |
| K1 | 0.88 | 0.186 0.600 0.662 | 0.67 | F5 | 2.33 |
| K2 | 0.88 | 0.343 0.862 0.938 | 0.68 | F5 | 2.36 |
| Cl1 | 0.88 | 0.714 0.725 0.588 | 0.80 | Rb1 | 2.65 |
| K3 | 0.88 | 0.429 0.288 0.212 | 0.68 | F4 | 2.16 |
| K5 | 0.88 | 0.400 0.562 0.600 | 0.70 | F1 | 2.23 |
| F3 | 0.84 | 0.257 0.412 0.500 | 0.56 | Rb5 | 2.13 |
| F9 | 0.84 | 0.329 0.788 0.575 | 0.55 | Tl4 | 2.52 |
| F2 | 0.84 | 0.614 0.925 0.075 | 0.58 | Rb4 | 2.24 |
| F5 | 0.84 | 0.400 0.650 0.762 | 0.55 | K5 | 2.11 |
| F1 | 0.84 | 0.543 0.512 0.662 | 0.56 | K5 | 2.09 |
| F7 | 0.84 | 0.157 0.712 0.212 | 0.55 | Rb3 | 2.33 |
| F6 | 0.84 | 0.229 0.250 0.012 | 0.56 | K3 | 2.08 |
| F8 | 0.84 | 0.400 0.475 0.338 | 0.56 | K4 | 2.17 |
| F4 | 0.84 | 0.643 0.288 0.325 | 0.55 | Rb6 | 2.23 |

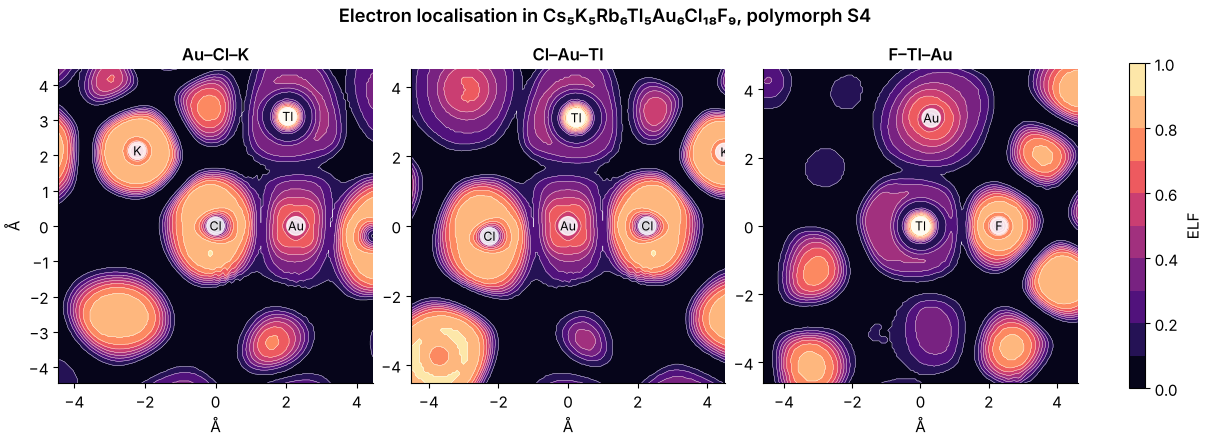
The electron localisation function of the valence electrons in planes through Au–Cl–K, Cl–Au–Tl and F–Tl–Au. Atoms within 0.35 Å of a plane are labelled, and values inside their cores mean nothing. Any specks or ragged edges where the density is low are numerical noise.

VASP averages an electron's electrostatic energy in the smooth density over a small sphere round each nucleus. Between atoms of one element, a lower energy tends to bind the core electrons more tightly. It isn't a core level, which also feels exchange and correlation, and the true shape of the atom's own shells inside its sphere. So calculated core levels can split by more or less. These are VASP's values in eV, with the atoms in order of atomic number.

```
 average (electrostatic) potential at core
       1-119.1269       2-119.1927       3-119.3803       4-118.2569       5-119.1198
       6-119.2678       7-119.1252       8-118.5614       9-119.0571      10-150.7313
      11-152.3664      12-150.9928      13-152.2702      14-151.3674      15-152.3005
      16-152.2944      17-152.2775      18-150.9186      19-152.3564      20-152.3291
      21-150.7471      22-152.2369      23-152.2701      24-152.2335      25-152.4207
      26-151.0243      27-152.4978      28 -83.7389      29 -83.6236      30 -83.2933
      31 -83.6325      32 -83.1444      33 -58.9322      34 -58.6515      35 -58.7166
      36 -58.3605      37 -58.4827      38 -58.3640      39 -75.9810      40 -76.1911
      41 -76.1719      42 -76.0988      43 -76.2618      44 -97.6043      45 -97.5440
      46 -97.6073      47 -97.3922      48 -97.6789      49 -97.8922      50 -56.8573
      51 -56.6172      52 -56.6612      53 -56.3775      54 -56.6791
```

| Site | Energy at the core (eV) | Below the element's mean (eV) | Madelung potential of the Bader charges (V) | Of the nominal charges (V) |
| --- | --- | --- | --- | --- |
| Cs1 | -75.981 | -0.16 | -6.39 | -7.93 |
| Cs2 | -76.191 | +0.05 | -6.33 | -8.50 |
| Cs3 | -76.172 | +0.03 | -5.66 | -6.75 |
| Cs4 | -76.099 | -0.04 | -5.80 | -6.56 |
| Cs5 | -76.262 | +0.12 | -5.87 | -7.02 |
| K1 | -83.739 | +0.25 | -7.95 | -10.15 |
| K2 | -83.624 | +0.14 | -7.60 | -9.06 |
| K3 | -83.293 | -0.19 | -8.01 | -9.59 |
| K4 | -83.632 | +0.15 | -7.57 | -8.95 |
| K5 | -83.144 | -0.34 | -8.91 | -10.85 |
| Rb1 | -58.932 | +0.35 | -5.87 | -7.21 |
| Rb2 | -58.651 | +0.07 | -6.87 | -8.82 |
| Rb3 | -58.717 | +0.13 | -6.46 | -7.45 |
| Rb4 | -58.361 | -0.22 | -7.40 | -9.07 |
| Rb5 | -58.483 | -0.10 | -8.00 | -10.33 |
| Rb6 | -58.364 | -0.22 | -7.32 | -8.55 |
| Tl1 | -56.857 | +0.22 | -5.48 | -6.73 |
| Tl2 | -56.617 | -0.02 | -6.21 | -6.54 |
| Tl3 | -56.661 | +0.02 | -6.28 | -8.85 |
| Tl4 | -56.377 | -0.26 | -6.21 | -8.13 |
| Tl5 | -56.679 | +0.04 | -5.41 | -6.83 |
| Au1 | -97.604 | -0.02 | -2.62 | -6.99 |
| Au2 | -97.544 | -0.08 | -2.66 | -7.30 |
| Au3 | -97.607 | -0.01 | -2.16 | -7.12 |
| Au4 | -97.392 | -0.23 | -2.77 | -7.77 |
| Au5 | -97.679 | +0.06 | -2.93 | -7.70 |
| Au6 | -97.892 | +0.27 | -2.52 | -7.21 |
| Cl1 | -150.731 | -1.14 | +6.05 | +7.36 |
| Cl2 | -152.366 | +0.50 | +4.69 | +8.89 |
| Cl3 | -150.993 | -0.88 | +5.61 | +6.12 |
| Cl4 | -152.270 | +0.40 | +3.46 | +6.97 |
| Cl5 | -151.367 | -0.50 | +5.28 | +6.31 |
| Cl6 | -152.300 | +0.43 | +3.92 | +8.33 |
| Cl7 | -152.294 | +0.43 | +5.13 | +9.37 |
| Cl8 | -152.278 | +0.41 | +4.19 | +7.69 |
| Cl9 | -150.919 | -0.95 | +5.70 | +6.61 |
| Cl10 | -152.356 | +0.49 | +4.60 | +8.75 |
| Cl11 | -152.329 | +0.46 | +4.89 | +8.88 |
| Cl12 | -150.747 | -1.12 | +6.06 | +6.90 |
| Cl13 | -152.237 | +0.37 | +4.35 | +8.38 |
| Cl14 | -152.270 | +0.40 | +4.31 | +8.77 |
| Cl15 | -152.233 | +0.36 | +3.95 | +7.83 |
| Cl16 | -152.421 | +0.55 | +3.92 | +7.76 |
| Cl17 | -151.024 | -0.84 | +6.00 | +7.32 |
| Cl18 | -152.498 | +0.63 | +4.37 | +8.29 |
| F1 | -119.127 | +0.12 | +6.78 | +8.10 |
| F2 | -119.193 | +0.18 | +7.08 | +8.80 |
| F3 | -119.380 | +0.37 | +6.76 | +7.31 |
| F4 | -118.257 | -0.75 | +7.55 | +8.06 |
| F5 | -119.120 | +0.11 | +6.95 | +8.25 |
| F6 | -119.268 | +0.26 | +7.75 | +9.82 |
| F7 | -119.125 | +0.12 | +7.68 | +9.75 |
| F8 | -118.561 | -0.45 | +7.47 | +8.20 |
| F9 | -119.057 | +0.05 | +7.08 | +8.31 |

The Madelung potentials are Ewald sums over point charges at the other nuclei. A higher one binds electrons more tightly, but it leaves out the atom's own charge and the shapes of its neighbours, so it need not follow small shifts. Their energy, E = ½ Σ qV, is -2.16 eV per atom with the Bader charges and -4.03 with the nominal ones.

## Thermal expansion and heat capacity of polymorph S4

The phonons here are calculated in the learned interatomic potential that was used for the structure search.

A harmonic crystal doesn't expand. A real one does because its frequencies change with strain, so that straining it can lower the phonons' free energy at the cost of some elastic energy. Two routes are taken. The first expands to first order about the static structure, which gives every direction. The second finds the least of the free energy over several volumes, which also gives the bulk modulus against temperature, but it keeps the static shape of the cell at each volume. Neither includes the change of frequency that the phonons' own amplitudes bring.

### Polymorph S4

The structure (P1, 54 atoms) was taken from DFT and relaxed again in the learned potential, since phonons need a structure at rest in the forces that are used. Its volume went from 28.868 to 29.086 Å³ per atom, a change of 0.8%, and the furthest that an atom moved within the cell was 0.151 Å. The conventional cell is then a = 11.696, b = 12.536 and c = 13.108 Å, with α = 117.0°, β = 110.7° and γ = 90.1°.

The force constants come from moving each of the 54 atoms of the primitive cell by ±0.02 Å along three axes, in a supercell of 1620 atoms whose shortest repeat is 37.3 Å. On a mesh of 6×6×6 wave vectors, which avoids Γ, the frequencies reach 10.90 THz and average 3.65 THz. The lowest is 0.08 THz, so none is imaginary.

The mesh's modes are spread as follows, per atom of the crystal. Each mode is divided among the elements by their shares of its kinetic energy.

| Frequency (THz) | All | F | Cl | K | Rb | Cs | Au | Tl |
| --- | --- | --- | --- | --- | --- | --- | --- | --- |
| 0.00 to 0.36 | 0.0153 | 0.0005 | 0.0023 | 0.0006 | 0.0015 | 0.0022 | 0.0045 | 0.0037 |
| 0.36 to 0.73 | 0.1680 | 0.0041 | 0.0280 | 0.0037 | 0.0107 | 0.0200 | 0.0582 | 0.0435 |
| 0.73 to 1.09 | 0.2809 | 0.0070 | 0.0369 | 0.0061 | 0.0192 | 0.0472 | 0.0835 | 0.0810 |
| 1.09 to 1.45 | 0.2536 | 0.0072 | 0.0272 | 0.0067 | 0.0298 | 0.0592 | 0.0629 | 0.0606 |
| 1.45 to 1.82 | 0.2368 | 0.0072 | 0.0285 | 0.0090 | 0.0658 | 0.0532 | 0.0351 | 0.0379 |
| 1.82 to 2.18 | 0.1996 | 0.0065 | 0.0334 | 0.0133 | 0.0652 | 0.0398 | 0.0245 | 0.0169 |
| 2.18 to 2.54 | 0.1692 | 0.0078 | 0.0642 | 0.0211 | 0.0374 | 0.0205 | 0.0110 | 0.0072 |
| 2.54 to 2.91 | 0.1758 | 0.0098 | 0.0871 | 0.0226 | 0.0309 | 0.0126 | 0.0083 | 0.0046 |
| 2.91 to 3.27 | 0.1451 | 0.0126 | 0.0779 | 0.0245 | 0.0171 | 0.0059 | 0.0036 | 0.0034 |
| 3.27 to 3.63 | 0.1521 | 0.0174 | 0.0849 | 0.0241 | 0.0158 | 0.0037 | 0.0034 | 0.0029 |
| 3.63 to 4.00 | 0.1881 | 0.0199 | 0.1163 | 0.0249 | 0.0142 | 0.0050 | 0.0054 | 0.0023 |
| 4.00 to 4.36 | 0.1445 | 0.0171 | 0.0937 | 0.0179 | 0.0088 | 0.0032 | 0.0026 | 0.0012 |
| 4.36 to 4.72 | 0.1303 | 0.0298 | 0.0720 | 0.0171 | 0.0056 | 0.0025 | 0.0019 | 0.0016 |
| 4.72 to 5.09 | 0.0741 | 0.0248 | 0.0309 | 0.0121 | 0.0023 | 0.0018 | 0.0004 | 0.0017 |
| 5.09 to 5.45 | 0.0556 | 0.0171 | 0.0143 | 0.0215 | 0.0012 | 0.0004 | 0.0001 | 0.0010 |
| 5.45 to 5.81 | 0.0516 | 0.0362 | 0.0025 | 0.0100 | 0.0022 | 0.0003 | 0.0000 | 0.0005 |
| 5.81 to 6.18 | 0.0410 | 0.0281 | 0.0012 | 0.0100 | 0.0012 | 0.0001 | 0.0000 | 0.0004 |
| 6.18 to 6.54 | 0.0370 | 0.0257 | 0.0009 | 0.0092 | 0.0009 | 0.0001 | 0.0000 | 0.0002 |
| 6.54 to 6.90 | 0.0542 | 0.0422 | 0.0010 | 0.0096 | 0.0011 | 0.0001 | 0.0000 | 0.0002 |
| 6.90 to 7.27 | 0.0508 | 0.0422 | 0.0008 | 0.0053 | 0.0014 | 0.0000 | 0.0000 | 0.0009 |
| 7.27 to 7.63 | 0.0146 | 0.0128 | 0.0003 | 0.0005 | 0.0001 | 0.0000 | 0.0000 | 0.0007 |
| 7.63 to 7.99 | 0.0291 | 0.0248 | 0.0006 | 0.0024 | 0.0003 | 0.0000 | 0.0000 | 0.0010 |
| 7.99 to 8.36 | 0.0338 | 0.0285 | 0.0007 | 0.0032 | 0.0004 | 0.0000 | 0.0000 | 0.0009 |
| 8.36 to 8.72 | 0.0226 | 0.0200 | 0.0004 | 0.0011 | 0.0000 | 0.0000 | 0.0000 | 0.0009 |
| 8.72 to 9.08 | 0.0357 | 0.0314 | 0.0015 | 0.0008 | 0.0001 | 0.0000 | 0.0001 | 0.0017 |
| 9.45 to 9.81 | 0.0556 | 0.0013 | 0.0540 | 0.0000 | 0.0000 | 0.0000 | 0.0002 | 0.0001 |
| 9.81 to 10.17 | 0.0741 | 0.0121 | 0.0588 | 0.0002 | 0.0000 | 0.0000 | 0.0023 | 0.0006 |
| 10.17 to 10.54 | 0.0556 | 0.0048 | 0.0383 | 0.0001 | 0.0000 | 0.0000 | 0.0120 | 0.0002 |
| 10.54 to 10.90 | 0.0556 | 0.0010 | 0.0413 | 0.0001 | 0.0000 | 0.0000 | 0.0132 | 0.0001 |

#### Heat capacity and entropy

With x = hν/kT, a mode adds k·x²eˣ/(eˣ − 1)² to the heat capacity, k[x/(eˣ − 1) − ln(1 − e⁻ˣ)] to the entropy, and hν/2 + kT ln(1 − e⁻ˣ) to the free energy. These are averaged over the mesh, and given per atom. The mean square frequency is 20.84 THz², which corresponds to a Debye temperature of (h/k)·√(5⟨ν²⟩/3) = 283 K.

| T (K) | Free energy (meV) | Energy (meV) | Entropy (k) | Cv (k) | Cv (J/(g K)) |
| --- | --- | --- | --- | --- | --- |
| 0 | 22.62 | 22.62 | 0.0000 | 0.0000 | 0.0000 |
| 30 | 21.98 | 23.74 | 0.6822 | 0.9976 | 0.1021 |
| 40 | 21.24 | 24.74 | 1.0127 | 1.3049 | 0.1336 |
| 50 | 20.23 | 25.97 | 1.3318 | 1.5560 | 0.1593 |
| 75 | 16.57 | 29.84 | 2.0541 | 2.0006 | 0.2048 |
| 100 | 11.46 | 34.47 | 2.6709 | 2.2808 | 0.2335 |
| 125 | 5.12 | 39.60 | 3.2011 | 2.4659 | 0.2525 |
| 150 | −2.28 | 45.06 | 3.6626 | 2.5923 | 0.2654 |
| 200 | −19.79 | 56.59 | 4.4316 | 2.7446 | 0.2810 |
| 250 | −40.26 | 68.61 | 5.0538 | 2.8272 | 0.2894 |
| 300 | −63.19 | 80.91 | 5.5739 | 2.8761 | 0.2944 |
| 350 | −88.19 | 93.37 | 6.0198 | 2.9071 | 0.2976 |
| 400 | −114.98 | 105.94 | 6.4094 | 2.9279 | 0.2997 |
| 450 | −143.36 | 118.59 | 6.7551 | 2.9424 | 0.3012 |
| 500 | −173.14 | 131.29 | 7.0657 | 2.9530 | 0.3023 |
| 600 | −236.43 | 156.81 | 7.6055 | 2.9670 | 0.3037 |
| 700 | −303.99 | 182.41 | 8.0635 | 2.9755 | 0.3046 |
| 800 | −375.23 | 208.08 | 8.4612 | 2.9811 | 0.3052 |
| 900 | −449.68 | 233.79 | 8.8126 | 2.9850 | 0.3056 |
| 1000 | −527.00 | 259.52 | 9.1272 | 2.9877 | 0.3059 |

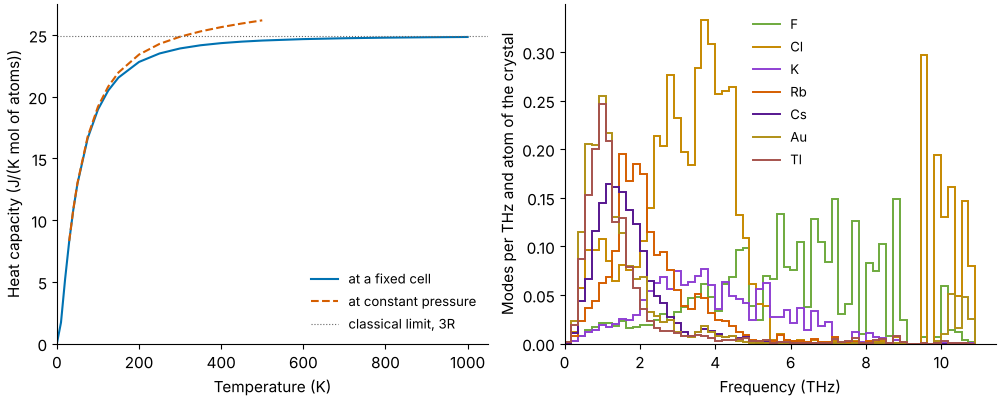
The lattice's heat capacity in S4 (left), and the density of the phonons from which it comes, divided among the elements by their shares of each mode's kinetic energy (right). The curve at constant pressure ends before the strain from warming passes 1.7% in the mean or 3% in one direction.

#### Stiffness

The cell was strained by ±0.6% in each of the six Voigt directions, with shears as engineering strains, and its atoms were relaxed each time. x, y and z are the Cartesian axes in which the conventional cell's unit vectors are a = (1.000, 0.000, 0.000), b = (−0.002, 1.000, 0.000), c = (−0.354, −0.455, 0.817). Stresses are in GPa, and positive in tension.

| Strain | xx | yy | zz | yz | xz | xy | Energy (meV/atom) | Largest shift (Å) |
| --- | --- | --- | --- | --- | --- | --- | --- | --- |
| +xx | 0.120 | 0.058 | 0.065 | 0.004 | −0.005 | −0.002 | 0.067 | 0.035 |
| −xx | −0.123 | −0.065 | −0.069 | −0.003 | 0.006 | 0.001 | 0.067 | 0.038 |
| +yy | 0.060 | 0.123 | 0.063 | 0.005 | −0.005 | −0.001 | 0.068 | 0.030 |
| −yy | −0.062 | −0.132 | −0.068 | −0.003 | 0.005 | −0.001 | 0.072 | 0.033 |
| +zz | 0.065 | 0.062 | 0.133 | 0.001 | −0.006 | −0.002 | 0.074 | 0.026 |
| −zz | −0.069 | −0.069 | −0.142 | 0.000 | 0.006 | 0.000 | 0.078 | 0.021 |
| +yz | 0.003 | 0.004 | 0.000 | 0.029 | −0.001 | −0.003 | 0.018 | 0.016 |
| −yz | −0.003 | −0.007 | −0.002 | −0.028 | 0.001 | 0.002 | 0.015 | 0.018 |
| +xz | −0.006 | −0.005 | −0.007 | −0.001 | 0.035 | −0.002 | 0.020 | 0.015 |
| −xz | 0.005 | 0.005 | 0.006 | 0.001 | −0.034 | 0.002 | 0.020 | 0.016 |
| +xy | −0.001 | −0.004 | −0.002 | −0.002 | −0.002 | 0.026 | 0.014 | 0.022 |
| −xy | 0.001 | −0.001 | 0.000 | 0.003 | 0.002 | −0.026 | 0.016 | 0.019 |

Each column of the stiffness is the difference between two such stresses over 0.012. So C₁₁ = (0.120 − (−0.123))/0.012 = 20.3 GPa. Making the matrix symmetric and giving it the relaxed structure's symmetry changes no entry by more than 0.1 GPa.

| C (GPa) | xx | yy | zz | yz | xz | xy |
| --- | --- | --- | --- | --- | --- | --- |
| xx | 20.3 | 10.2 | 11.2 | 0.6 | −0.9 | −0.2 |
| yy | 10.2 | 21.3 | 10.9 | 0.8 | −0.8 | −0.1 |
| zz | 11.2 | 10.9 | 22.9 | 0.1 | −1.0 | −0.2 |
| yz | 0.6 | 0.8 | 0.1 | 4.8 | −0.1 | −0.4 |
| xz | −0.9 | −0.8 | −1.0 | −0.1 | 5.7 | −0.3 |
| xy | −0.2 | −0.1 | −0.2 | −0.4 | −0.3 | 4.3 |

Its least eigenvalue is 4.0 GPa, so it resists every strain. Its inverse is the compliance S, and one over the sum of S's upper left nine entries is the static bulk modulus under even pressure, 14.1 GPa.

#### Grüneisen parameters

The force constants were calculated again in each of the twelve strained cells. A mode with eigenvector e and angular frequency ω then has γᵢ = −⟨e|∂D/∂εᵢ|e⟩/(2ω²) = −∂ln ω/∂εᵢ, where D is the dynamical matrix, and its volume parameter is the mean of γ along x, y and z. The optical modes at Γ are these. Modes within 0.005 THz share their mean. No separate long-range electric term is added to the phonons, so the splitting of longitudinal from transverse optical modes is missing at Γ and rough near it.

| Mode | THz | Mostly | γ xx | γ yy | γ zz | γ volume |
| --- | --- | --- | --- | --- | --- | --- |
| 4 | 0.48 | Au 33% | 1.99 | −0.34 | 0.80 | 0.82 |
| 5 | 0.51 | Au 48% | −0.47 | 0.05 | 6.59 | 2.06 |
| 6 | 0.57 | Tl 37% | 0.32 | 2.22 | −1.02 | 0.51 |
| 7 | 0.63 | Au 43% | 1.53 | 0.16 | 3.15 | 1.61 |
| 8 | 0.68 | Au 55% | 1.25 | 0.80 | 0.06 | 0.70 |
| 9 | 0.71 | Au 34% | 0.53 | 1.14 | 1.25 | 0.97 |
| 10 | 0.74 | Tl 39% | 2.14 | 1.35 | 2.17 | 1.89 |
| 11 | 0.77 | Tl 57% | 0.63 | −1.11 | 3.32 | 0.94 |
| 12 | 0.79 | Au 36% | −0.77 | 0.99 | 1.70 | 0.64 |
| 13 | 0.83 | Au 29% | 1.59 | 0.38 | 1.08 | 1.02 |
| 14 | 0.84 | Au 41% | 1.29 | 0.89 | 0.10 | 0.76 |
| 15 | 0.89 | Tl 32% | 1.67 | 0.91 | 0.93 | 1.17 |
| 16 | 0.89 | Cs 33% | 1.30 | 1.28 | 2.29 | 1.62 |
| 17 | 0.93 | Au 38% | 1.19 | 0.85 | 1.76 | 1.27 |
| 18 | 0.93 | Tl 46% | 0.97 | 0.45 | 0.96 | 0.80 |
| 19 | 0.96 | Au 30% | 2.14 | 1.39 | 0.55 | 1.36 |
| 20 | 0.98 | Au 35% | 1.22 | 1.59 | 1.42 | 1.41 |
| 21 | 0.99 | Au 31% | 1.13 | 1.42 | 2.51 | 1.69 |
| 22 | 1.02 | Au 36% | 0.62 | 1.10 | 1.29 | 1.00 |
| 23 | 1.03 | Tl 33% | 1.61 | 1.35 | 1.60 | 1.52 |
| 24 | 1.06 | Tl 38% | 0.94 | 0.92 | 1.64 | 1.17 |
| 25 | 1.07 | Au 32% | 1.78 | 1.18 | 2.46 | 1.81 |
| 26 | 1.08 | Tl 34% | 1.78 | 1.18 | 2.46 | 1.81 |
| 27 | 1.10 | Au 36% | 1.79 | 1.20 | 1.65 | 1.55 |
| 28 | 1.15 | Au 35% | 2.10 | 1.86 | 0.62 | 1.53 |
| 29 | 1.16 | Tl 30% | 1.69 | 1.17 | 0.90 | 1.25 |
| 30 | 1.20 | Au 43% | 1.86 | 0.86 | 2.88 | 1.87 |
| 31 | 1.21 | Au 29% | 1.68 | 1.08 | 1.61 | 1.46 |
| 32 | 1.26 | Cs 34% | 1.62 | 0.23 | 1.46 | 1.10 |
| 33 | 1.27 | Tl 41% | 1.01 | 1.39 | 1.51 | 1.31 |
| 34 | 1.31 | Cs 41% | 1.64 | 1.37 | 2.16 | 1.72 |
| 35 | 1.32 | Cs 27% | 1.96 | 1.01 | 1.48 | 1.48 |
| 36 | 1.34 | Au 33% | 1.60 | 0.64 | 1.65 | 1.30 |
| 37 | 1.38 | Cs 37% | 1.52 | 0.41 | 2.51 | 1.48 |
| 38 | 1.42 | Rb 34% | 1.00 | 0.75 | 0.61 | 0.79 |
| 39 | 1.44 | Cs 41% | 1.77 | 1.14 | 1.34 | 1.42 |
| 40 | 1.45 | Rb 35% | 2.54 | 0.70 | 0.71 | 1.32 |
| 41 | 1.50 | Cs 32% | 2.31 | 1.20 | 1.26 | 1.59 |
| 42 | 1.52 | Rb 29% | 1.67 | 0.76 | 1.59 | 1.34 |
| 43 | 1.56 | Tl 26% | 0.90 | 0.49 | 1.34 | 0.91 |
| 44 | 1.57 | Cs 25% | 1.56 | 0.81 | 0.71 | 1.03 |
| 45 | 1.61 | Rb 44% | 1.42 | 1.06 | 2.05 | 1.51 |
| 46 | 1.65 | Rb 30% | 1.41 | 1.17 | 1.10 | 1.23 |
| 47 | 1.66 | Tl 25% | 1.28 | 1.36 | 1.94 | 1.53 |
| 48 | 1.67 | Rb 26% | 0.73 | 0.88 | 0.95 | 0.85 |
| 49 | 1.70 | Cs 28% | 2.06 | 1.46 | 1.44 | 1.65 |
| 50 | 1.77 | Cs 28% | 1.47 | 1.49 | 1.76 | 1.57 |
| 51 | 1.80 | Cs 37% | 1.29 | 1.41 | 1.73 | 1.48 |
| 52 | 1.80 | Rb 28% | 1.29 | 1.41 | 1.73 | 1.48 |
| 53 | 1.87 | Rb 30% | 0.95 | 0.93 | 0.74 | 0.87 |
| 54 | 1.89 | Rb 40% | 1.28 | 1.21 | 1.80 | 1.43 |
| 55 | 1.90 | Rb 34% | 1.16 | 1.61 | 1.21 | 1.33 |
| 56 | 1.95 | Rb 39% | 1.18 | 1.61 | 1.26 | 1.35 |
| 57 | 1.95 | Rb 28% | 1.14 | 1.57 | 1.45 | 1.39 |
| 58 | 2.03 | Rb 54% | 1.64 | 0.76 | 1.41 | 1.27 |
| 59 | 2.06 | Rb 32% | 1.52 | 1.51 | 0.99 | 1.34 |
| 60 | 2.08 | Rb 33% | 1.72 | 2.09 | 1.10 | 1.64 |
| 61 | 2.14 | Rb 35% | 0.78 | 1.44 | 0.77 | 1.00 |
| 62 | 2.16 | Rb 30% | 1.49 | 1.40 | 1.59 | 1.49 |
| 63 | 2.20 | Cl 42% | 2.12 | 1.79 | 1.99 | 1.97 |
| 64 | 2.22 | Cs 23% | 1.45 | 1.74 | 1.84 | 1.68 |
| 65 | 2.25 | Rb 27% | 1.88 | 1.46 | 1.19 | 1.51 |
| 66 | 2.27 | Rb 30% | 1.16 | 1.38 | 1.36 | 1.30 |
| 67 | 2.35 | Cl 31% | 1.40 | 0.97 | 1.35 | 1.24 |
| 68 | 2.39 | Cl 69% | 1.27 | 1.32 | 2.28 | 1.62 |
| 69 | 2.43 | Cl 52% | 1.67 | 1.25 | 1.08 | 1.33 |
| 70 | 2.47 | Cl 42% | 1.36 | 1.04 | 1.38 | 1.26 |
| 71 | 2.52 | Cl 51% | 1.37 | 1.95 | 1.22 | 1.51 |
| 72 | 2.55 | Rb 45% | 0.61 | 0.65 | −0.02 | 0.41 |
| 73 | 2.57 | Cl 58% | 1.75 | 0.71 | 2.11 | 1.52 |
| 74 | 2.59 | K 30% | 0.71 | 1.30 | 1.21 | 1.07 |
| 75 | 2.65 | Cl 38% | 1.44 | 0.79 | 1.38 | 1.21 |
| 76 | 2.68 | Cl 34% | 1.46 | 1.20 | 1.20 | 1.29 |
| 77 | 2.72 | Cl 67% | 1.50 | 2.58 | 1.59 | 1.89 |
| 78 | 2.77 | Cl 70% | 1.36 | 2.62 | 1.71 | 1.90 |
| 79 | 2.83 | Cl 68% | 1.30 | 2.54 | 1.07 | 1.64 |
| 80 | 2.85 | Cl 53% | 1.48 | 1.22 | 0.90 | 1.20 |
| 81 | 2.89 | Cl 35% | 1.19 | 1.06 | 1.17 | 1.14 |
| 82 | 2.95 | Cl 64% | 2.25 | 1.63 | 1.44 | 1.78 |
| 83 | 2.98 | Cl 48% | 1.56 | 1.64 | 2.01 | 1.73 |
| 84 | 3.04 | Cl 42% | 1.05 | 0.89 | 1.22 | 1.05 |
| 85 | 3.06 | Cl 41% | 0.62 | 1.44 | 0.98 | 1.02 |
| 86 | 3.07 | Cl 53% | 1.76 | 1.75 | 1.30 | 1.60 |
| 87 | 3.13 | Cl 52% | 1.57 | 1.18 | 1.79 | 1.51 |
| 88 | 3.18 | Cl 63% | 1.99 | 1.71 | 1.20 | 1.63 |
| 89 | 3.22 | Cl 60% | 1.14 | 1.53 | 2.38 | 1.68 |
| 90 | 3.26 | Cl 52% | 0.92 | 1.31 | 1.46 | 1.23 |
| 91 | 3.32 | Cl 62% | 1.15 | 0.81 | 2.18 | 1.38 |
| 92 | 3.37 | Cl 41% | 0.63 | 0.87 | 1.34 | 0.95 |
| 93 | 3.45 | Cl 58% | 1.37 | 2.01 | 0.94 | 1.44 |
| 94 | 3.51 | Cl 71% | 0.90 | 1.30 | 3.09 | 1.76 |
| 95 | 3.54 | Cl 57% | 1.23 | 0.94 | 0.91 | 1.03 |
| 96 | 3.56 | Cl 57% | 1.32 | 0.73 | 1.44 | 1.16 |
| 97 | 3.61 | Cl 57% | 1.06 | 1.41 | 1.95 | 1.47 |
| 98 | 3.64 | Cl 61% | 0.83 | 0.91 | 0.89 | 0.88 |
| 99 | 3.67 | Cl 64% | 0.99 | 1.15 | 1.43 | 1.19 |
| 100 | 3.72 | Cl 45% | 0.90 | 1.41 | 1.25 | 1.18 |
| 101 | 3.73 | Cl 51% | 0.80 | 0.93 | 1.29 | 1.00 |
| 102 | 3.77 | Cl 74% | 0.93 | 1.21 | 1.34 | 1.16 |
| 103 | 3.79 | Cl 67% | 1.37 | 0.95 | 1.33 | 1.21 |
| 104 | 3.83 | Cl 62% | 1.39 | 0.86 | 1.10 | 1.12 |
| 105 | 3.89 | Cl 59% | 1.20 | 0.94 | 1.39 | 1.18 |
| 106 | 3.91 | Cl 62% | 1.07 | 0.95 | 0.56 | 0.86 |
| 107 | 3.99 | Cl 71% | 1.23 | 1.13 | 1.55 | 1.30 |
| 108 | 4.00 | Cl 77% | 1.18 | 1.46 | 1.18 | 1.27 |
| 109 | 4.04 | Cl 71% | 1.81 | 1.12 | 1.50 | 1.48 |
| 110 | 4.09 | Cl 71% | 1.15 | 2.08 | 1.97 | 1.73 |
| 111 | 4.16 | Cl 66% | 1.44 | 1.89 | 1.86 | 1.73 |
| 112 | 4.17 | Cl 58% | 1.34 | 1.41 | 1.66 | 1.47 |
| 113 | 4.27 | Cl 51% | 1.15 | 1.24 | 1.24 | 1.21 |
| 114 | 4.29 | Cl 67% | 1.06 | 1.91 | 1.57 | 1.51 |
| 115 | 4.33 | Cl 58% | 1.08 | 1.47 | 1.11 | 1.22 |
| 116 | 4.36 | Cl 73% | 1.09 | 1.78 | 0.89 | 1.26 |
| 117 | 4.38 | Cl 78% | 1.08 | 1.63 | 0.86 | 1.19 |
| 118 | 4.45 | Cl 60% | 1.10 | 0.79 | 0.89 | 0.93 |
| 119 | 4.50 | Cl 51% | 1.62 | 0.43 | 1.78 | 1.28 |
| 120 | 4.55 | Cl 47% | 1.07 | 0.98 | 1.47 | 1.18 |
| 121 | 4.60 | F 38% | 1.02 | 1.12 | 1.56 | 1.23 |
| 122 | 4.71 | Cl 46% | 1.01 | 1.21 | 1.55 | 1.26 |
| 123 | 4.74 | F 40% | 1.16 | 1.10 | 1.56 | 1.27 |
| 124 | 4.78 | F 41% | 1.08 | 0.51 | 1.30 | 0.96 |
| 125 | 4.90 | Cl 45% | 0.75 | 1.04 | 1.80 | 1.20 |
| 126 | 5.02 | Cl 51% | 1.24 | 1.53 | 1.74 | 1.50 |
| 127 | 5.23 | K 49% | 1.13 | 1.04 | 1.19 | 1.12 |
| 128 | 5.25 | K 45% | 1.40 | 2.18 | 0.16 | 1.25 |
| 129 | 5.35 | F 54% | 0.52 | 1.51 | 1.00 | 1.01 |
| 130 | 5.59 | F 66% | 1.15 | 0.78 | 0.25 | 0.73 |
| 131 | 5.75 | F 79% | 0.91 | 1.17 | 0.89 | 0.99 |
| 132 | 5.76 | F 67% | 0.98 | 0.89 | 1.60 | 1.16 |
| 133 | 5.88 | F 64% | 1.05 | 1.69 | 0.90 | 1.21 |
| 134 | 6.10 | F 73% | 0.40 | 2.18 | 0.87 | 1.15 |
| 135 | 6.22 | F 73% | 0.69 | 0.55 | 1.29 | 0.84 |
| 136 | 6.31 | F 65% | 0.48 | 1.38 | 0.79 | 0.88 |
| 137 | 6.60 | F 73% | 0.51 | 1.43 | 0.55 | 0.83 |
| 138 | 6.71 | F 77% | 0.80 | 0.43 | 0.11 | 0.45 |
| 139 | 6.83 | F 83% | 0.34 | 0.75 | 1.62 | 0.91 |
| 140 | 6.99 | F 76% | 1.25 | 0.74 | 1.64 | 1.21 |
| 141 | 7.15 | F 87% | 0.42 | 1.14 | 0.86 | 0.81 |
| 142 | 7.19 | F 90% | 0.26 | 0.32 | 1.07 | 0.55 |
| 143 | 7.57 | F 87% | 0.49 | 0.61 | 0.51 | 0.54 |
| 144 | 7.74 | F 85% | 0.84 | 0.56 | 1.04 | 0.81 |
| 145 | 7.98 | F 83% | 1.41 | 1.17 | 1.61 | 1.39 |
| 146 | 8.28 | F 86% | 0.88 | 0.65 | 1.33 | 0.95 |
| 147 | 8.41 | F 89% | 0.60 | 0.58 | 0.92 | 0.70 |
| 148 | 8.70 | F 90% | 0.21 | 0.45 | 0.52 | 0.39 |
| 149 | 8.86 | F 88% | 0.63 | 0.48 | 1.00 | 0.70 |
| 150 | 9.50 | Cl 99% | 0.03 | −0.21 | 0.05 | −0.04 |
| 151 | 9.52 | Cl 97% | 0.03 | −0.25 | 0.02 | −0.07 |
| 152 | 9.60 | Cl 94% | 0.04 | −0.06 | 0.24 | 0.07 |
| 153 | 9.87 | Cl 94% | 0.35 | 0.25 | 0.33 | 0.31 |
| 154 | 9.99 | Cl 95% | 0.02 | 0.56 | 0.15 | 0.25 |
| 155 | 10.07 | F 56% | −0.01 | 0.42 | 0.37 | 0.26 |
| 156 | 10.13 | Cl 91% | 0.14 | 0.01 | 0.38 | 0.18 |
| 157 | 10.27 | Cl 66% | 0.04 | 0.03 | 0.17 | 0.08 |
| 158 | 10.32 | Cl 74% | 0.04 | −0.01 | 0.23 | 0.09 |
| 159 | 10.33 | Cl 68% | 0.09 | −0.01 | 0.18 | 0.09 |
| 160 | 10.60 | Cl 75% | 0.38 | 0.26 | 0.34 | 0.33 |
| 161 | 10.64 | Cl 74% | 0.10 | 0.55 | 0.19 | 0.28 |
| 162 | 10.85 | Cl 76% | 0.22 | 0.16 | 0.51 | 0.30 |

Over the whole mesh, with the branches numbered by frequency at each wave vector:

| Branch | Range (THz) | Mean γ | Its standard deviation | Heat capacity at 300 K (k) | Mostly |
| --- | --- | --- | --- | --- | --- |
| 1 | 0.08 to 0.46 | 1.36 | 0.78 | 0.990 | Au 33% |
| 2 | 0.10 to 0.48 | 0.78 | 0.55 | 0.990 | Au 30% |
| 3 | 0.19 to 0.53 | 1.32 | 0.59 | 1.000 | Au 35% |
| 4 | 0.46 to 0.56 | 1.08 | 0.58 | 0.999 | Au 32% |
| 5 | 0.52 to 0.59 | 1.38 | 0.48 | 0.999 | Au 37% |
| 6 | 0.56 to 0.62 | 1.31 | 0.50 | 0.999 | Au 35% |
| 7 | 0.59 to 0.66 | 1.28 | 0.53 | 0.999 | Au 36% |
| 8 | 0.63 to 0.68 | 1.31 | 0.52 | 0.999 | Au 36% |
| 9 | 0.66 to 0.72 | 1.22 | 0.44 | 0.999 | Au 33% |
| 10 | 0.69 to 0.74 | 1.38 | 0.36 | 0.999 | Au 35% |
| 11 | 0.70 to 0.78 | 1.23 | 0.27 | 0.999 | Au 34% |
| 12 | 0.74 to 0.80 | 1.22 | 0.34 | 0.999 | Au 32% |
| 13 | 0.77 to 0.83 | 1.22 | 0.27 | 0.999 | Au 31% |
| 14 | 0.80 to 0.86 | 1.15 | 0.30 | 0.999 | Au 29% |
| 15 | 0.82 to 0.89 | 1.06 | 0.25 | 0.998 | Tl 32% |
| 16 | 0.85 to 0.90 | 1.14 | 0.23 | 0.998 | Tl 29% |
| 17 | 0.88 to 0.93 | 1.13 | 0.22 | 0.998 | Tl 30% |
| 18 | 0.91 to 0.94 | 1.26 | 0.20 | 0.998 | Tl 30% |
| 19 | 0.93 to 0.97 | 1.30 | 0.19 | 0.998 | Au 30% |
| 20 | 0.95 to 1.00 | 1.36 | 0.20 | 0.998 | Au 30% |
| 21 | 0.98 to 1.02 | 1.32 | 0.23 | 0.998 | Tl 29% |
| 22 | 1.00 to 1.04 | 1.39 | 0.21 | 0.998 | Au 33% |
| 23 | 1.02 to 1.06 | 1.37 | 0.17 | 0.998 | Au 31% |
| 24 | 1.04 to 1.08 | 1.38 | 0.17 | 0.998 | Au 29% |
| 25 | 1.06 to 1.10 | 1.36 | 0.15 | 0.998 | Au 29% |
| 26 | 1.08 to 1.13 | 1.40 | 0.18 | 0.997 | Tl 29% |
| 27 | 1.10 to 1.15 | 1.33 | 0.19 | 0.997 | Tl 28% |
| 28 | 1.12 to 1.16 | 1.35 | 0.19 | 0.997 | Au 28% |
| 29 | 1.15 to 1.20 | 1.42 | 0.17 | 0.997 | Tl 28% |
| 30 | 1.18 to 1.22 | 1.46 | 0.15 | 0.997 | Au 28% |
| 31 | 1.20 to 1.24 | 1.43 | 0.13 | 0.997 | Au 28% |
| 32 | 1.22 to 1.26 | 1.41 | 0.14 | 0.997 | Au 28% |
| 33 | 1.25 to 1.30 | 1.37 | 0.20 | 0.997 | Au 29% |
| 34 | 1.28 to 1.32 | 1.26 | 0.17 | 0.996 | Tl 25% |
| 35 | 1.29 to 1.34 | 1.27 | 0.16 | 0.996 | Cs 27% |
| 36 | 1.33 to 1.40 | 1.33 | 0.20 | 0.996 | Cs 27% |
| 37 | 1.36 to 1.42 | 1.35 | 0.12 | 0.996 | Cs 29% |
| 38 | 1.39 to 1.45 | 1.31 | 0.15 | 0.996 | Cs 26% |
| 39 | 1.43 to 1.47 | 1.31 | 0.15 | 0.996 | Cs 26% |
| 40 | 1.45 to 1.49 | 1.31 | 0.16 | 0.995 | Rb 23% |
| 41 | 1.48 to 1.52 | 1.26 | 0.16 | 0.995 | Rb 25% |
| 42 | 1.50 to 1.55 | 1.31 | 0.18 | 0.995 | Rb 27% |
| 43 | 1.53 to 1.57 | 1.32 | 0.20 | 0.995 | Rb 30% |
| 44 | 1.55 to 1.59 | 1.26 | 0.15 | 0.995 | Rb 29% |
| 45 | 1.57 to 1.62 | 1.25 | 0.17 | 0.995 | Rb 29% |
| 46 | 1.60 to 1.65 | 1.31 | 0.18 | 0.994 | Rb 28% |
| 47 | 1.63 to 1.69 | 1.28 | 0.19 | 0.994 | Rb 31% |
| 48 | 1.67 to 1.72 | 1.24 | 0.14 | 0.994 | Cs 27% |
| 49 | 1.69 to 1.74 | 1.24 | 0.15 | 0.994 | Rb 27% |
| 50 | 1.72 to 1.77 | 1.29 | 0.16 | 0.994 | Rb 29% |
| 51 | 1.76 to 1.80 | 1.26 | 0.19 | 0.993 | Rb 30% |
| 52 | 1.80 to 1.84 | 1.21 | 0.15 | 0.993 | Rb 33% |
| 53 | 1.81 to 1.88 | 1.21 | 0.18 | 0.993 | Rb 32% |
| 54 | 1.84 to 1.91 | 1.23 | 0.16 | 0.993 | Rb 33% |
| 55 | 1.88 to 1.94 | 1.31 | 0.13 | 0.992 | Rb 35% |
| 56 | 1.92 to 1.97 | 1.30 | 0.12 | 0.992 | Rb 33% |
| 57 | 1.95 to 2.00 | 1.26 | 0.13 | 0.992 | Rb 36% |
| 58 | 1.99 to 2.04 | 1.30 | 0.12 | 0.991 | Rb 37% |
| 59 | 2.02 to 2.08 | 1.42 | 0.12 | 0.991 | Rb 35% |
| 60 | 2.05 to 2.12 | 1.36 | 0.14 | 0.991 | Rb 33% |
| 61 | 2.09 to 2.14 | 1.44 | 0.15 | 0.991 | Rb 30% |
| 62 | 2.11 to 2.18 | 1.53 | 0.15 | 0.990 | Rb 28% |
| 63 | 2.16 to 2.21 | 1.56 | 0.15 | 0.990 | Cl 28% |
| 64 | 2.19 to 2.24 | 1.48 | 0.18 | 0.990 | Cl 29% |
| 65 | 2.23 to 2.28 | 1.57 | 0.19 | 0.989 | Cl 32% |
| 66 | 2.26 to 2.35 | 1.60 | 0.15 | 0.989 | Cl 32% |
| 67 | 2.30 to 2.38 | 1.45 | 0.13 | 0.988 | Cl 36% |
| 68 | 2.36 to 2.43 | 1.57 | 0.17 | 0.988 | Cl 50% |
| 69 | 2.40 to 2.46 | 1.42 | 0.19 | 0.988 | Cl 48% |
| 70 | 2.45 to 2.51 | 1.20 | 0.13 | 0.987 | Cl 40% |
| 71 | 2.48 to 2.55 | 1.21 | 0.17 | 0.987 | Cl 40% |
| 72 | 2.51 to 2.57 | 1.13 | 0.21 | 0.986 | Cl 41% |
| 73 | 2.55 to 2.60 | 1.26 | 0.20 | 0.986 | Cl 43% |
| 74 | 2.59 to 2.64 | 1.31 | 0.17 | 0.986 | Cl 44% |
| 75 | 2.61 to 2.71 | 1.18 | 0.20 | 0.985 | Cl 41% |
| 76 | 2.65 to 2.75 | 1.37 | 0.15 | 0.985 | Cl 44% |
| 77 | 2.71 to 2.77 | 1.48 | 0.21 | 0.984 | Cl 53% |
| 78 | 2.76 to 2.82 | 1.59 | 0.21 | 0.984 | Cl 61% |
| 79 | 2.80 to 2.85 | 1.52 | 0.18 | 0.983 | Cl 61% |
| 80 | 2.82 to 2.87 | 1.39 | 0.21 | 0.983 | Cl 58% |
| 81 | 2.87 to 2.91 | 1.21 | 0.12 | 0.982 | Cl 46% |
| 82 | 2.92 to 2.99 | 1.57 | 0.23 | 0.982 | Cl 53% |
| 83 | 2.95 to 3.01 | 1.61 | 0.29 | 0.981 | Cl 57% |
| 84 | 2.98 to 3.04 | 1.42 | 0.24 | 0.981 | Cl 55% |
| 85 | 3.03 to 3.08 | 1.40 | 0.17 | 0.980 | Cl 48% |
| 86 | 3.06 to 3.12 | 1.59 | 0.15 | 0.980 | Cl 50% |
| 87 | 3.11 to 3.16 | 1.39 | 0.20 | 0.979 | Cl 53% |
| 88 | 3.15 to 3.21 | 1.48 | 0.16 | 0.979 | Cl 59% |
| 89 | 3.21 to 3.30 | 1.39 | 0.15 | 0.978 | Cl 54% |
| 90 | 3.26 to 3.34 | 1.20 | 0.13 | 0.977 | Cl 53% |
| 91 | 3.32 to 3.37 | 1.30 | 0.18 | 0.976 | Cl 50% |
| 92 | 3.37 to 3.44 | 1.16 | 0.13 | 0.976 | Cl 49% |
| 93 | 3.43 to 3.49 | 1.36 | 0.10 | 0.975 | Cl 61% |
| 94 | 3.48 to 3.53 | 1.45 | 0.13 | 0.974 | Cl 63% |
| 95 | 3.51 to 3.57 | 1.29 | 0.13 | 0.974 | Cl 58% |
| 96 | 3.56 to 3.61 | 1.29 | 0.18 | 0.973 | Cl 58% |
| 97 | 3.59 to 3.65 | 1.17 | 0.13 | 0.973 | Cl 53% |
| 98 | 3.62 to 3.68 | 1.08 | 0.12 | 0.972 | Cl 62% |
| 99 | 3.66 to 3.71 | 1.15 | 0.11 | 0.972 | Cl 61% |
| 100 | 3.69 to 3.73 | 1.19 | 0.08 | 0.971 | Cl 60% |
| 101 | 3.73 to 3.76 | 1.21 | 0.06 | 0.971 | Cl 60% |
| 102 | 3.76 to 3.81 | 1.13 | 0.09 | 0.970 | Cl 56% |
| 103 | 3.79 to 3.84 | 1.12 | 0.07 | 0.970 | Cl 60% |
| 104 | 3.83 to 3.88 | 1.10 | 0.06 | 0.969 | Cl 61% |
| 105 | 3.87 to 3.93 | 1.05 | 0.09 | 0.968 | Cl 67% |
| 106 | 3.91 to 3.97 | 1.04 | 0.09 | 0.968 | Cl 63% |
| 107 | 3.95 to 4.00 | 1.29 | 0.09 | 0.967 | Cl 69% |
| 108 | 3.98 to 4.04 | 1.39 | 0.08 | 0.966 | Cl 69% |
| 109 | 4.02 to 4.09 | 1.41 | 0.09 | 0.966 | Cl 72% |
| 110 | 4.09 to 4.17 | 1.54 | 0.10 | 0.965 | Cl 71% |
| 111 | 4.13 to 4.19 | 1.49 | 0.10 | 0.964 | Cl 63% |
| 112 | 4.18 to 4.24 | 1.59 | 0.14 | 0.963 | Cl 62% |
| 113 | 4.23 to 4.27 | 1.43 | 0.11 | 0.962 | Cl 62% |
| 114 | 4.27 to 4.33 | 1.30 | 0.08 | 0.962 | Cl 62% |
| 115 | 4.32 to 4.36 | 1.20 | 0.07 | 0.961 | Cl 59% |
| 116 | 4.37 to 4.39 | 1.22 | 0.05 | 0.960 | Cl 73% |
| 117 | 4.38 to 4.45 | 1.18 | 0.08 | 0.959 | Cl 66% |
| 118 | 4.46 to 4.50 | 1.07 | 0.09 | 0.958 | Cl 61% |
| 119 | 4.49 to 4.55 | 1.15 | 0.07 | 0.958 | Cl 52% |
| 120 | 4.53 to 4.61 | 1.19 | 0.09 | 0.957 | Cl 51% |
| 121 | 4.61 to 4.66 | 1.09 | 0.08 | 0.955 | F 44% |
| 122 | 4.67 to 4.72 | 1.27 | 0.12 | 0.954 | Cl 47% |
| 123 | 4.74 to 4.79 | 1.02 | 0.12 | 0.953 | F 50% |
| 124 | 4.77 to 4.83 | 0.97 | 0.13 | 0.952 | Cl 41% |
| 125 | 4.87 to 4.94 | 1.44 | 0.16 | 0.950 | Cl 57% |
| 126 | 5.02 to 5.08 | 1.43 | 0.05 | 0.948 | Cl 44% |
| 127 | 5.18 to 5.26 | 1.16 | 0.09 | 0.944 | K 44% |
| 128 | 5.25 to 5.31 | 1.17 | 0.07 | 0.943 | K 44% |
| 129 | 5.35 to 5.43 | 1.05 | 0.03 | 0.940 | F 52% |
| 130 | 5.59 to 5.60 | 0.71 | 0.01 | 0.936 | F 65% |
| 131 | 5.70 to 5.75 | 0.97 | 0.02 | 0.933 | F 77% |
| 132 | 5.77 to 5.84 | 1.15 | 0.02 | 0.931 | F 68% |
| 133 | 5.88 to 5.94 | 1.20 | 0.01 | 0.929 | F 64% |
| 134 | 6.07 to 6.15 | 1.12 | 0.02 | 0.924 | F 74% |
| 135 | 6.22 to 6.27 | 0.86 | 0.02 | 0.921 | F 72% |
| 136 | 6.32 to 6.44 | 0.82 | 0.04 | 0.918 | F 67% |
| 137 | 6.60 to 6.66 | 0.84 | 0.03 | 0.911 | F 73% |
| 138 | 6.71 to 6.76 | 0.48 | 0.03 | 0.909 | F 78% |
| 139 | 6.83 to 6.92 | 0.87 | 0.04 | 0.905 | F 83% |
| 140 | 6.98 to 7.03 | 1.19 | 0.02 | 0.902 | F 76% |
| 141 | 7.11 to 7.19 | 0.84 | 0.08 | 0.898 | F 87% |
| 142 | 7.20 to 7.42 | 0.53 | 0.06 | 0.895 | F 89% |
| 143 | 7.57 to 7.72 | 0.59 | 0.10 | 0.884 | F 87% |
| 144 | 7.71 to 7.83 | 0.84 | 0.11 | 0.880 | F 84% |
| 145 | 7.98 to 8.09 | 1.26 | 0.07 | 0.873 | F 83% |
| 146 | 8.28 to 8.38 | 0.93 | 0.06 | 0.865 | F 85% |
| 147 | 8.42 to 8.55 | 0.72 | 0.08 | 0.860 | F 89% |
| 148 | 8.70 to 8.84 | 0.47 | 0.11 | 0.851 | F 89% |
| 149 | 8.84 to 9.02 | 0.47 | 0.10 | 0.847 | F 87% |
| 150 | 9.50 to 9.51 | −0.03 | 0.02 | 0.828 | Cl 99% |
| 151 | 9.52 to 9.53 | −0.07 | 0.02 | 0.827 | Cl 98% |
| 152 | 9.60 to 9.62 | 0.06 | 0.00 | 0.824 | Cl 95% |
| 153 | 9.87 to 9.88 | 0.31 | 0.00 | 0.816 | Cl 95% |
| 154 | 9.97 to 9.99 | 0.23 | 0.01 | 0.812 | Cl 95% |
| 155 | 10.06 to 10.12 | 0.26 | 0.02 | 0.809 | F 52% |
| 156 | 10.13 to 10.15 | 0.21 | 0.02 | 0.807 | Cl 88% |
| 157 | 10.23 to 10.32 | 0.04 | 0.02 | 0.803 | Cl 70% |
| 158 | 10.32 to 10.34 | 0.07 | 0.01 | 0.801 | Cl 73% |
| 159 | 10.33 to 10.45 | 0.12 | 0.03 | 0.799 | Cl 64% |
| 160 | 10.61 to 10.65 | 0.32 | 0.02 | 0.790 | Cl 75% |
| 161 | 10.64 to 10.73 | 0.29 | 0.02 | 0.789 | Cl 73% |
| 162 | 10.84 to 10.90 | 0.29 | 0.01 | 0.782 | Cl 76% |

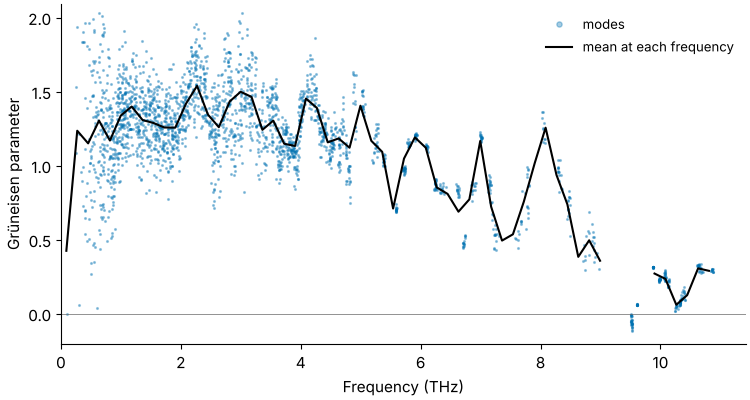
The volume Grüneisen parameters of 2,500 modes of S4 picked at random from the mesh, of which 7 lie outside the plot. A positive one softens as the crystal swells. Modes with a negative one hold 1.2% of the heat capacity at 300 K.

#### Expansion to first order

Warming at a fixed cell builds up a thermal pressure, positive in compression, whose slope with temperature is Σ c·γᵢ/V over the modes, where c is a mode's heat capacity. Letting the cell yield turns that into α = S·Σ c·γ/V. At 300 K, Cv = 2.8761 k per atom and V = 29.086 Å³ per atom, so Cv/V = 1.3652 MPa/K.

| Direction | γ, weighted by heat capacity | Thermal pressure's slope (MPa/K) | α (10⁻⁶/K) |
| --- | --- | --- | --- |
| xx | 1.193 | 1.629 | 45.37 |
| yy | 1.088 | 1.485 | 29.32 |
| zz | 1.236 | 1.687 | 37.84 |
| yz | −0.007 | −0.009 | −13.63 |
| xz | −0.049 | −0.067 | 5.59 |
| xy | −0.025 | −0.034 | −3.65 |

The first three add up to a volume coefficient of 112.5×10⁻⁶/K, and the shears are engineering strains. The tensor's principal values are 25.5, 39.7, 47.3×10⁻⁶/K. Zero-point motion alone swells the static cell by 0.81% in volume. The heat capacity at constant pressure adds T·V·α·C·α, which is 0.1145 k per atom at 300 K.

| T (K) | γ = αBV/Cv | α along a (10⁻⁶/K) | along b | along c | α volume | Volume over the static one (%) | Cp (J/(K mol of atoms)) |
| --- | --- | --- | --- | --- | --- | --- | --- |
| 30 | 1.298 | 22.58 | 6.32 | 16.19 | 43.69 | 0.863 | 8.309 |
| 40 | 1.299 | 28.19 | 10.27 | 20.25 | 57.23 | 0.914 | 10.884 |
| 50 | 1.294 | 32.16 | 13.71 | 23.57 | 67.97 | 0.976 | 12.997 |
| 75 | 1.269 | 37.99 | 19.79 | 29.42 | 85.70 | 1.171 | 16.773 |
| 100 | 1.242 | 40.90 | 23.31 | 32.99 | 95.57 | 1.399 | 19.193 |
| 125 | 1.219 | 42.52 | 25.40 | 35.24 | 101.42 | 1.645 | 20.826 |
| 150 | 1.201 | 43.50 | 26.71 | 36.72 | 105.10 | 1.904 | 21.969 |
| 200 | 1.179 | 44.56 | 28.17 | 38.45 | 109.23 | 2.441 | 23.418 |
| 250 | 1.167 | 45.08 | 28.91 | 39.36 | 111.33 | 2.993 | 24.283 |
| 300 | 1.159 | 45.37 | 29.33 | 39.88 | 112.53 | 3.553 | 24.865 |
| 350 | 1.155 | 45.55 | 29.58 | 40.21 | 113.27 | 4.117 | 25.296 |
| 400 | 1.151 | 45.67 | 29.76 | 40.43 | 113.77 | 4.685 | 25.641 |
| 450 | 1.149 | 45.75 | 29.87 | 40.59 | 114.11 | 5.255 | 25.933 |
| 500 | 1.147 | 45.81 | 29.96 | 40.70 | 114.36 | 5.826 | 26.191 |

Under 30 K the mesh is too coarse for the few modes that count. By 600 K the strain from warming has passed 1.7% in the mean or 3% in one direction, and a theory of first order gives no value.

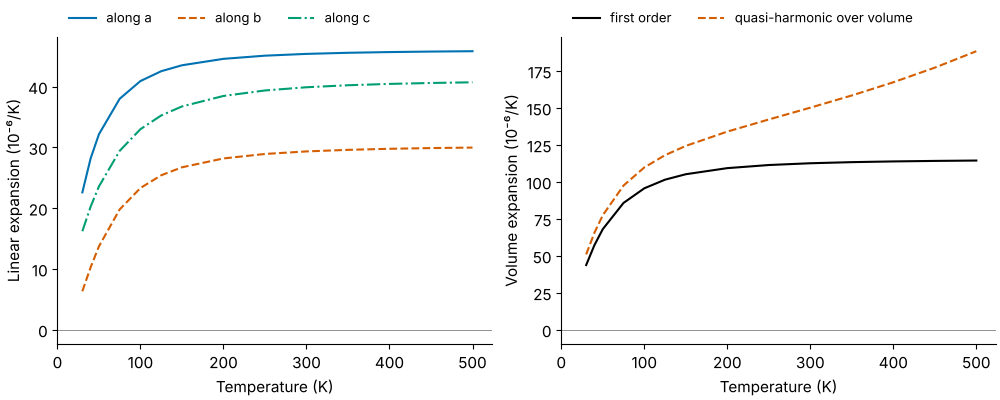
The coefficients of thermal expansion of S4, along the conventional cell's axes to first order (left) and of its volume (right). The first-order curves end before the strain from warming passes 1.7% in the mean or 3% in one direction. The quasi-harmonic curve ends where its least free energy leaves the volumes in the fit, or at 1,000 K.

#### The quasi-harmonic approximation over volume

At each of these volumes the cell's shape and the atoms were relaxed in the static potential, and the phonons were calculated again. Energies are in meV per atom, the static one being measured from the static minimum.

| Change (%) | Volume (Å³/atom) | Static energy | Static pressure (GPa) | Lowest mode (THz) | Mean (THz) | Phonons' free energy at 0 K | 300 K | 600 K | 900 K | In the fit |
| --- | --- | --- | --- | --- | --- | --- | --- | --- | --- | --- |
| −3.5 | 28.068 | 1.71 | 0.560 | 0.08 | 3.770 | 23.39 | −59.90 | −229.98 | −440.05 | yes |
| −2.0 | 28.504 | 0.54 | 0.303 | 0.08 | 3.716 | 23.05 | −61.29 | −232.71 | −444.13 | yes |
| −1.0 | 28.795 | 0.13 | 0.145 | 0.07 | 3.680 | 22.83 | −62.28 | −234.65 | −447.04 | yes |
| 0.0 | 29.086 | 0.00 | 0.000 | 0.07 | 3.647 | 22.62 | −63.20 | −236.46 | −449.74 | yes |
| 1.0 | 29.377 | 0.12 | −0.135 | 0.07 | 3.613 | 22.41 | −64.18 | −238.37 | −452.59 | yes |
| 2.0 | 29.668 | 0.48 | −0.262 | 0.07 | 3.581 | 22.21 | −65.04 | −240.06 | −455.11 | yes |
| 3.5 | 30.104 | 1.44 | −0.436 | 0.06 | 3.533 | 21.92 | −66.55 | −243.04 | −459.56 | yes |
| 5.0 | 30.540 | 2.84 | −0.592 | 0.07 | 3.488 | 21.64 | −67.94 | −245.78 | −463.67 | yes |
| 7.0 | 31.122 | 5.33 | −0.773 | 0.06 | 3.432 | 21.29 | −69.79 | −249.41 | −469.10 | yes |
| 9.5 | 31.849 | 9.28 | −0.963 | 0.05 | 3.367 | 20.89 | −72.07 | −253.92 | −475.85 | yes |

The static energy is fitted by a third-order Birch–Murnaghan curve, which gives the calculated pressures within 0.01 GPa, and the phonons' free energy by a parabola, which misses it at 300 K by at most 0.068 meV per atom. Their sum F is least at the equilibrium volume. There B = V·∂²F/∂V², α = (∂s/∂V)/B with s the entropy, and Cp = Cv + T·V·B·α².

| T (K) | Volume (Å³/atom) | B (GPa) | α volume (10⁻⁶/K) | The same to first order | Cp (J/(K mol of atoms)) |
| --- | --- | --- | --- | --- | --- |
| 0 | 29.3272 | 13.7 | 0.0 | 0.0 | 0.000 |
| 50 | 29.3849 | 13.5 | 77.4 | 68.0 | 13.133 |
| 75 | 29.4501 | 13.2 | 97.4 | 85.7 | 16.922 |
| 100 | 29.5267 | 13.0 | 109.7 | 95.6 | 19.352 |
| 125 | 29.6108 | 12.8 | 118.0 | 101.4 | 20.999 |
| 150 | 29.7006 | 12.5 | 124.3 | 105.1 | 22.162 |
| 200 | 29.8935 | 12.0 | 133.9 | 109.2 | 23.670 |
| 250 | 30.1005 | 11.5 | 142.1 | 111.3 | 24.622 |
| 300 | 30.3217 | 11.0 | 150.1 | 112.5 | 25.321 |
| 350 | 30.5561 | 10.4 | 158.4 | 113.3 | 25.904 |
| 400 | 30.8057 | 9.9 | 167.3 | 113.8 | 26.441 |
| 450 | 31.0722 | 9.4 | 177.2 | 114.1 | 26.974 |
| 500 | 31.3568 | 8.8 | 188.3 | 114.4 | 27.530 |

By 600 K the least free energy has left the volumes in the fit, and no value is given.

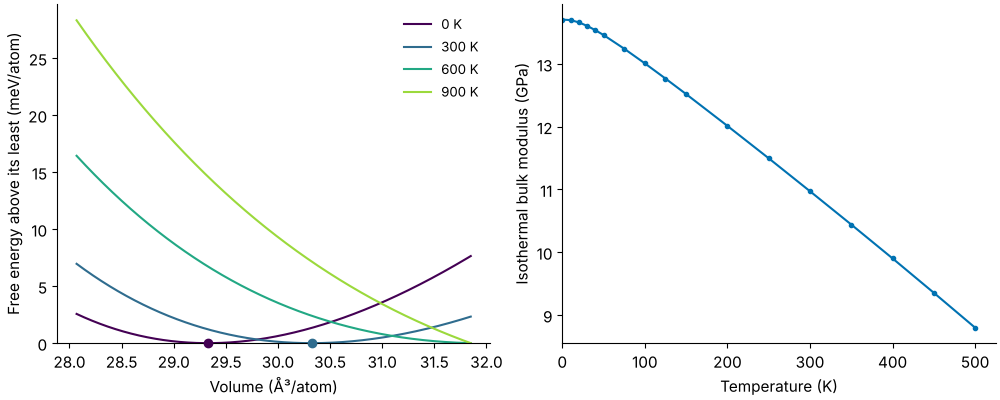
The fitted quasi-harmonic free energy of S4 against volume, each curve measured from its own lowest value, with a dot on each minimum that lies inside the range (left). The bulk modulus is the curvature at the minimum (right).

#### Error bars

The first-order calculation was repeated with a supercell of 648 atoms, a mesh of 6×4×6 and strains of ±1.0%. Its lowest mode is 0.11 THz. At 300 K the two runs give the following.

| Run | α along a (10⁻⁶/K) | along b | along c | α volume | γ = αBV/Cv | Static B (GPa) | Cp (J/(K mol of atoms)) | Entropy (J/(K mol of atoms)) |
| --- | --- | --- | --- | --- | --- | --- | --- | --- |
| Main | 45.37 | 29.33 | 39.88 | 112.53 | 1.16 | 14.07 | 24.87 | 46.34 |
| Repeated | 47.01 | 38.77 | 36.33 | 116.49 | 1.20 | 14.07 | 24.92 | 46.37 |

The fit over volume was repeated without an outer volume.

| Fit | B (GPa) | α volume (10⁻⁶/K) |
| --- | --- | --- |
| All volumes | 10.97 | 150.10 |
| Without the smallest | 11.03 | 149.35 |
| Without the largest | 10.89 | 152.15 |

| Value | Source | Arithmetic | Change |
| --- | --- | --- | --- |
| Volume expansion, first order (10⁻⁶/K) | supercell, mesh and strain | 116.49 − 112.53 | 3.96 |
| Volume expansion, first order (10⁻⁶/K) | the two theories | 150.10 − 112.53 | 37.57 |
| Volume expansion, quasi-harmonic over volume (10⁻⁶/K) | the two theories | 112.53 − 150.10 | −37.57 |
| Volume expansion, quasi-harmonic over volume (10⁻⁶/K) | the fit's range | 152.15 − 150.10 | 2.05 |
| Grüneisen parameter, αBV/Cv | supercell, mesh and strain | 1.20 − 1.16 | 0.04 |
| Grüneisen parameter, αBV/Cv | the two theories | 37.57 × 0.0103, which is BV/Cv in 10⁶ K | 0.39 |
| Cp (J/(K mol of atoms)) | supercell, mesh and strain | 24.92 − 24.87 | 0.05 |
| Cp (J/(K mol of atoms)) | the expansion's bar | 2 × 37.78/112.53 × 0.95, which is Cp − Cv | 0.64 |
| Vibrational entropy (J/(K mol of atoms)) | supercell, mesh and strain | 46.37 − 46.34 | 0.03 |
| Static bulk modulus (GPa) | supercell, mesh and strain | 14.07 − 14.07 | 0.00 |
| Bulk modulus, quasi-harmonic over volume (GPa) | the fit's range | 10.89 − 10.97 | −0.08 |

A value's bar is the root of the sum of the squares of its changes, and at least one in the last place that is printed.

### The polymorph's values

| At 300 K | Value | Error bar | The bar covers |
| --- | --- | --- | --- |
| Volume expansion, first order (10⁻⁶/K) | 112.5 | ±37.8 | supercell, mesh and strain; the two theories |
| Volume expansion, quasi-harmonic over volume (10⁻⁶/K) | 150.1 | ±37.6 | the two theories; the fit's range |
| Grüneisen parameter, αBV/Cv | 1.16 | ±0.39 | supercell, mesh and strain; the two theories |
| Cp (J/(K mol of atoms)) | 24.87 | ±0.64 | supercell, mesh and strain; the expansion's bar |
| Vibrational entropy (J/(K mol of atoms)) | 46.34 | ±0.03 | supercell, mesh and strain |
| Static bulk modulus (GPa) | 14.1 | ±0.1 | supercell, mesh and strain |
| Bulk modulus, quasi-harmonic over volume (GPa) | 11.0 | ±0.1 | the fit's range |
| Cp (J/(g K)) | 0.306 | ±0.008 | supercell, mesh and strain; the expansion's bar |
| Debye temperature of the hot limit, from the mean square frequency (K) | 283 | not calculated | nothing |

The linear expansion of S4 at 300 K, to first order and in 10⁻⁶/K, is:

| Run | Along a | Along b | Along c | Least principal value | Middle | Greatest |
| --- | --- | --- | --- | --- | --- | --- |
| Main | 45.4 | 29.3 | 39.9 | 25.5 | 39.7 | 47.3 |
| Repeated with other settings | 47.0 | 38.8 | 36.3 | 24.5 | 40.6 | 51.3 |

As a test, six supercells were drawn from the harmonic phonons' own distribution of displacements, with zero-point motion. This is the rms force that the harmonic constants miss in them, as a share of the whole, at the first of 100, 300 and 600 K where it passes 40%. The test's supercell is smaller than the phonons', and has harmonic constants of its own. A large share need not shift an element's mean frequency much.

| T (K) | All atoms of S4 | F | Cl | K | Rb | Cs | Au | Tl |
| --- | --- | --- | --- | --- | --- | --- | --- | --- |
| 300 | 43% | 42% | 46% | 44% | 47% | 49% | 31% | 46% |

No bar covers anharmonicity beyond the quasi-harmonic level or the functional's error. Over all directions, the two runs' linear expansions of S4 differ by up to 15.3 × 10⁻⁶/K, or 70% of the range of the main run's principal values, so the anisotropy isn't resolved. In S4 43% of the rms force at 300 K isn't harmonic, so its values at that temperature and above are rough. No separate long-range electric term is added to the phonons, so the splitting of longitudinal from transverse optical modes is missing at Γ and rough near it. Values above room temperature assume that the phase survives.

## Inelastic neutron scattering of polymorph S4

The phonons here are calculated in the learned interatomic potential that was used for the structure search.

A neutron that creates a phonon loses that phonon's energy, so the scattering at each momentum transfer Q maps the spectrum. For one mode of angular frequency ω and eigenvector e, the strength is |Σ b·exp(−Q·U·Q/2)·(Q·e)/√m|²·(n + 1)·ħ/(2ω). Σ runs over the primitive cell's N atoms, b is the natural element's coherent scattering length in pymatgen's table, U the atom's mean square displacement, m its mass and n the mode's occupation. The dynamical matrix is taken at Q with the atoms' positions in its phases, so e already holds the phase factor through which the atoms interfere. S(Q, E) is the sum of the strengths in an energy bin, averaged over the directions of Q, and divided by N and by the bin's width. Modes under 0.1 THz are left out.

### Polymorph S4

The phonons are the learned potential's, from a supercell of 1620 atoms. In each of 40 shells of Q, 0.25 1/Å thick, 100 vectors were drawn at random. The table gives S(Q, E) in thousandths of fm² per meV and atom, averaged over ranges of Q in 1/Å. Empty rows are skipped. Below the optical modes the scattering comes from few of the vectors, and is the least sure. Warming fills the low modes, but its thermal factor also weakens every one-phonon line, so the warm spectrum can lie under the cold one at high energies.

| Energy (meV) | 20 K, Q 0 to 2 | 20 K, Q 2 to 4 | 20 K, Q 4 to 6 | 20 K, Q 6 to 8 | 20 K, Q 8 to 10 | 300 K, Q 2 to 10 |
| --- | --- | --- | --- | --- | --- | --- |
| 0.0 to 1.2 | 6.1 | 86.9 | 165.7 | 262.1 | 503.6 | 598.4 |
| 1.2 to 2.3 | 25.3 | 294.7 | 652.4 | 1098.8 | 1626.2 | 1499.6 |
| 2.3 to 3.5 | 26.9 | 296.8 | 650.7 | 1151.1 | 1633.1 | 1268.1 |
| 3.5 to 4.7 | 24.3 | 225.2 | 525.4 | 895.2 | 1303.1 | 898.2 |
| 4.7 to 5.9 | 15.2 | 129.5 | 319.3 | 544.6 | 797.5 | 481.1 |
| 5.9 to 7.0 | 12.8 | 111.2 | 277.9 | 475.6 | 664.4 | 355.4 |
| 7.0 to 8.2 | 10.1 | 84.6 | 208.6 | 356.1 | 512.0 | 239.9 |
| 8.2 to 9.4 | 11.1 | 87.1 | 216.2 | 363.9 | 507.5 | 206.5 |
| 9.4 to 10.5 | 12.2 | 89.3 | 217.4 | 351.2 | 502.0 | 167.6 |
| 10.5 to 11.7 | 14.6 | 98.3 | 240.9 | 401.5 | 545.3 | 173.8 |
| 11.7 to 12.9 | 13.5 | 88.3 | 222.6 | 370.0 | 491.6 | 155.0 |
| 12.9 to 14.1 | 9.7 | 66.1 | 166.5 | 276.8 | 363.9 | 116.3 |
| 14.1 to 15.2 | 12.5 | 85.0 | 206.7 | 349.9 | 470.0 | 135.1 |
| 15.2 to 16.4 | 13.5 | 91.4 | 219.8 | 372.2 | 494.9 | 136.0 |
| 16.4 to 17.6 | 11.2 | 72.4 | 179.6 | 293.9 | 407.9 | 110.8 |
| 17.6 to 18.8 | 10.7 | 67.0 | 160.8 | 284.1 | 378.4 | 95.5 |
| 18.8 to 19.9 | 6.7 | 42.8 | 108.4 | 175.6 | 232.6 | 60.0 |
| 19.9 to 21.1 | 3.0 | 19.4 | 45.6 | 76.8 | 103.0 | 25.3 |
| 21.1 to 22.3 | 2.5 | 13.6 | 34.7 | 58.6 | 78.5 | 19.6 |
| 22.3 to 23.4 | 1.4 | 8.8 | 21.1 | 37.1 | 51.9 | 12.3 |
| 23.4 to 24.6 | 3.0 | 16.0 | 39.9 | 68.1 | 89.0 | 20.9 |
| 24.6 to 25.8 | 1.1 | 5.8 | 14.7 | 22.6 | 34.1 | 8.0 |
| 25.8 to 27.0 | 1.7 | 8.6 | 22.1 | 36.4 | 45.5 | 10.9 |
| 27.0 to 28.1 | 1.9 | 9.8 | 24.3 | 40.6 | 54.8 | 12.5 |
| 28.1 to 29.3 | 1.8 | 9.3 | 22.7 | 40.0 | 52.1 | 12.2 |
| 29.3 to 30.5 | 1.7 | 9.5 | 24.3 | 42.4 | 55.0 | 12.5 |
| 30.5 to 31.6 | 0.6 | 3.3 | 8.2 | 15.0 | 17.9 | 3.7 |
| 31.6 to 32.8 | 1.1 | 6.0 | 14.8 | 24.4 | 34.5 | 7.1 |
| 32.8 to 34.0 | 0.8 | 4.2 | 10.8 | 18.3 | 24.8 | 5.9 |
| 34.0 to 35.2 | 1.4 | 8.0 | 20.2 | 34.7 | 49.7 | 10.8 |
| 35.2 to 36.3 | 0.5 | 3.0 | 8.0 | 13.0 | 17.8 | 3.9 |
| 36.3 to 37.5 | 1.2 | 5.8 | 15.1 | 23.9 | 34.0 | 6.9 |
| 38.7 to 39.8 | 2.6 | 18.6 | 45.3 | 78.2 | 99.9 | 10.0 |
| 39.8 to 41.0 | 0.8 | 5.9 | 14.8 | 25.9 | 36.4 | 4.8 |
| 41.0 to 42.2 | 2.5 | 15.6 | 38.9 | 69.0 | 94.8 | 13.7 |
| 42.2 to 43.4 | 2.5 | 12.0 | 32.9 | 55.1 | 73.1 | 7.5 |
| 43.4 to 44.5 | 1.8 | 8.0 | 23.4 | 38.0 | 52.1 | 7.1 |
| 44.5 to 45.7 | 0.9 | 4.1 | 11.7 | 20.3 | 27.1 | 3.9 |

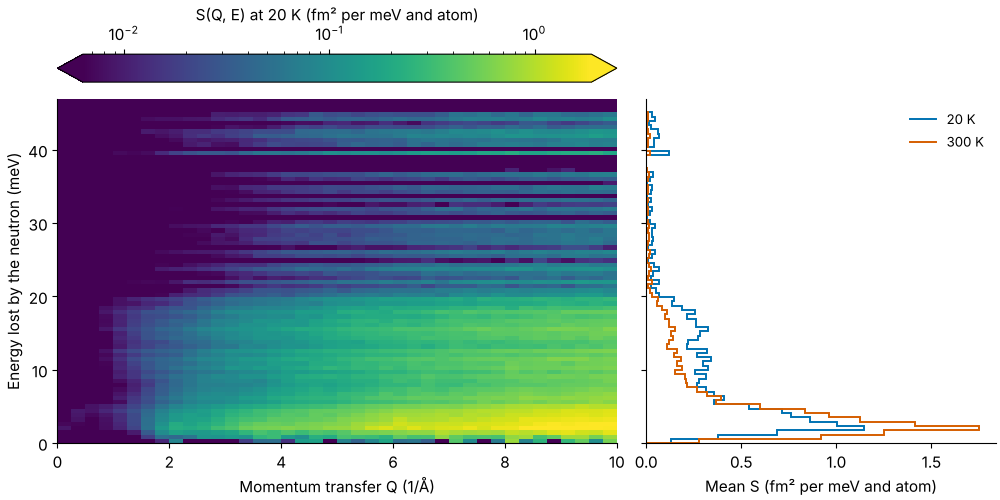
The coherent one-phonon scattering by a powder of S4 at 20 K (left, on a logarithmic scale), and its mean over Q from 2 to 10 1/Å at two temperatures (right). The speckle comes from sampling 100 vectors in each shell of Q.

These are the peaks of the mean spectrum at 20 K. A peak is a bin, 0.59 meV wide, that stands over three combined standard errors above the dip between it and any higher one. The search starts after the first bin that lies wholly above 0.1 THz, and at most the ten highest are listed.

| Energy (meV) | THz | S (fm² per meV and atom) | Standard error of S over ten batches of directions |
| --- | --- | --- | --- |
| 2.1 | 0.50 | 1.1464 | ±0.0138 |
| 6.2 | 1.49 | 0.4089 | ±0.0049 |
| 9.1 | 2.20 | 0.3120 | ±0.0036 |
| 10.3 | 2.48 | 0.3259 | ±0.0022 |
| 11.4 | 2.76 | 0.3421 | ±0.0039 |
| 12.6 | 3.05 | 0.3172 | ±0.0025 |
| 15.5 | 3.75 | 0.3274 | ±0.0024 |
| 17.9 | 4.32 | 0.2572 | ±0.0030 |
| 19.6 | 4.75 | 0.1465 | ±0.0020 |
| 39.6 | 9.56 | 0.1210 | ±0.0010 |

### Limits

As a test, six supercells were drawn from the harmonic phonons' own distribution of displacements, with zero-point motion. This is the rms force that the harmonic constants miss in them, as a share of the whole, at the first of 100, 300 and 600 K where it passes 40%. The test's supercell is smaller than the phonons', and has harmonic constants of its own. A large share need not shift an element's mean frequency much.

| T (K) | All atoms of S4 | F | Cl | K | Rb | Cs | Au | Tl |
| --- | --- | --- | --- | --- | --- | --- | --- | --- |
| 300 | 43% | 42% | 46% | 44% | 47% | 49% | 31% | 46% |

The bars cover the sampling alone. Incoherent scattering, absorption, scattering by several phonons and the modes' widths are left out, as is which Q and E an instrument can reach. In S4 43% of the rms force at 300 K isn't harmonic, so its values at that temperature and above are rough. No separate long-range electric term is added to the phonons, so the splitting of longitudinal from transverse optical modes is missing at Γ and rough near it.

## Powder patterns and thermal motion of polymorph S4

DFT here is VASP in r²SCAN+rVV10.

The phonons here are calculated in the learned interatomic potential that was used for the structure search.

A powder pattern is how a laboratory would recognise the phase. The lines' places follow from the cell by Bragg's law, λ = 2d sin θ, and their strengths from the structure factor F = Σ f·exp(−2π² g·U·g)·exp(2πi g·r), summed over the atoms. Here g is the reciprocal vector of length 1/d, r an atom's place, U its tensor of mean square displacements, and f its scattering strength. For X-rays f starts at the atomic number and falls with sin θ/λ, and for neutrons it's a fixed length, which doesn't grow with the atomic number. Both come from standard tables for neutral, natural atoms. The wavelength is set to λ = 1.5406 Å (copper Kα₁) throughout.

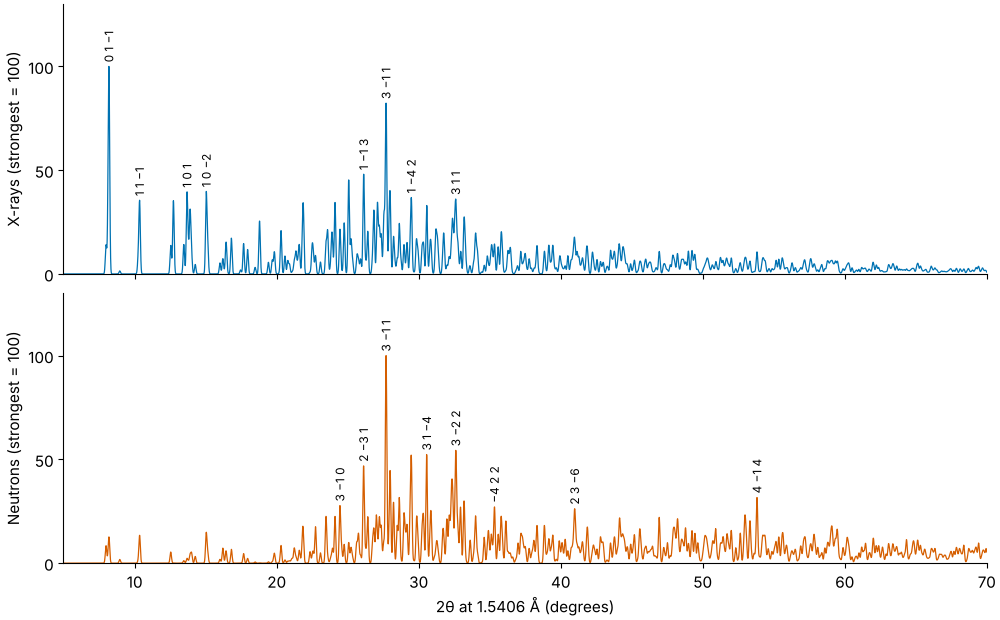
The calculated powder pattern of S4, for X-rays (top) and neutrons (bottom). Lines are given a full width of 0.12°, and some strong peaks are labelled, in the conventional cell of S4, by the reflection that adds the most at their top.

### Polymorph S4

DFT's static cell, in P1, has a = 11.597, b = 12.525 and c = 13.101 Å, with α = 116.6°, β = 110.8° and γ = 90.3°. The thermal strain comes from the learned potential's phonons in twelve strained cells. To first order it is the elastic compliance times Σ E·γ/V, where E is a mode's energy with its zero-point part, γ its Grüneisen tensor and V the volume. At 300 K that gives 1.40%, 0.94% and 1.28% along a, b and c. The cell then has a = 11.759, b = 12.643 and c = 13.268 Å, with α = 116.7°, β = 110.7° and γ = 90.4°, which is 3.6% larger in volume. The fractional coordinates are left as DFT's.

#### Thermal motion

An atom of mass m has U = Σ E·e·e*/(m·ω²), averaged over the mesh's wave vectors and summed over the branches, where E is a mode's energy with its zero-point part and e the atom's part of its eigenvector. These come from the learned potential's harmonic phonons, on a mesh of 6×6×6. A finite mesh misses a little of the longest waves' motion. At 300 K the distinct sites have the following, in Å², with B = 8π²U for the mean.

| Element and Wyckoff letter | x | y | z | Least U | Middle | Greatest | Mean U | B |
| --- | --- | --- | --- | --- | --- | --- | --- | --- |
| F a | 0.5590 | 0.4686 | 0.6410 | 0.0269 | 0.0411 | 0.0488 | 0.0389 | 3.07 |
| F a | 0.5707 | 0.8971 | 0.0283 | 0.0287 | 0.0344 | 0.0485 | 0.0372 | 2.94 |
| F a | 0.2133 | 0.4305 | 0.5022 | 0.0250 | 0.0262 | 0.0490 | 0.0334 | 2.63 |
| F a | 0.6228 | 0.2699 | 0.2741 | 0.0289 | 0.0391 | 0.0463 | 0.0381 | 3.01 |
| F a | 0.3947 | 0.6913 | 0.7988 | 0.0231 | 0.0394 | 0.0438 | 0.0354 | 2.80 |
| F a | 0.1788 | 0.2561 | 0.9934 | 0.0355 | 0.0386 | 0.0559 | 0.0433 | 3.42 |
| F a | 0.1919 | 0.7060 | 0.2493 | 0.0292 | 0.0330 | 0.0486 | 0.0369 | 2.91 |
| F a | 0.3921 | 0.4540 | 0.3650 | 0.0274 | 0.0297 | 0.0682 | 0.0418 | 3.30 |
| F a | 0.3301 | 0.7719 | 0.5294 | 0.0268 | 0.0360 | 0.0459 | 0.0362 | 2.86 |
| Cl a | 0.6574 | 0.7549 | 0.6029 | 0.0285 | 0.0340 | 0.0359 | 0.0328 | 2.59 |
| Cl a | 0.8067 | 0.1922 | 0.8733 | 0.0373 | 0.0528 | 0.0759 | 0.0553 | 4.37 |
| Cl a | 0.2364 | 0.0445 | 0.4652 | 0.0306 | 0.0356 | 0.0480 | 0.0381 | 3.00 |
| Cl a | 0.3723 | 0.3845 | 0.7623 | 0.0463 | 0.0806 | 0.1094 | 0.0788 | 6.22 |
| Cl a | 0.9980 | 0.2043 | 0.1786 | 0.0280 | 0.0537 | 0.0737 | 0.0518 | 4.09 |
| Cl a | 0.2354 | 0.6748 | 0.9678 | 0.0250 | 0.0432 | 0.0884 | 0.0522 | 4.12 |
| Cl a | 0.8436 | 0.5538 | 0.1495 | 0.0338 | 0.0502 | 0.0641 | 0.0494 | 3.90 |
| Cl a | 0.8702 | 0.9415 | 0.2065 | 0.0358 | 0.0365 | 0.0551 | 0.0425 | 3.35 |
| Cl a | 0.9254 | 0.4872 | 0.4375 | 0.0253 | 0.0335 | 0.0441 | 0.0343 | 2.71 |
| Cl a | 0.5446 | 0.5113 | 0.1816 | 0.0286 | 0.0358 | 0.0837 | 0.0493 | 3.90 |
| Cl a | 0.0701 | 0.8163 | 0.7030 | 0.0339 | 0.0516 | 0.0762 | 0.0539 | 4.26 |
| Cl a | 0.4831 | 0.1109 | 0.9121 | 0.0321 | 0.0424 | 0.0496 | 0.0414 | 3.27 |
| Cl a | 0.9093 | 0.0098 | 0.5339 | 0.0336 | 0.0474 | 0.0752 | 0.0521 | 4.11 |
| Cl a | 0.8768 | 0.6851 | 0.8886 | 0.0498 | 0.0573 | 0.0776 | 0.0615 | 4.86 |
| Cl a | 0.5759 | 0.8466 | 0.3377 | 0.0301 | 0.0350 | 0.0657 | 0.0436 | 3.44 |
| Cl a | 0.6149 | 0.1892 | 0.5395 | 0.0297 | 0.0416 | 0.0564 | 0.0426 | 3.36 |
| Cl a | 0.3065 | 0.0569 | 0.1508 | 0.0264 | 0.0374 | 0.0451 | 0.0363 | 2.87 |
| Cl a | 0.0221 | 0.3963 | 0.7341 | 0.0295 | 0.0363 | 0.0778 | 0.0479 | 3.78 |
| K a | 0.1714 | 0.5684 | 0.6881 | 0.0232 | 0.0323 | 0.0493 | 0.0349 | 2.76 |
| K a | 0.3473 | 0.8981 | 0.9116 | 0.0282 | 0.0300 | 0.0639 | 0.0407 | 3.21 |
| K a | 0.4017 | 0.2878 | 0.1569 | 0.0256 | 0.0317 | 0.0403 | 0.0325 | 2.57 |
| K a | 0.4026 | 0.6545 | 0.3526 | 0.0261 | 0.0284 | 0.0377 | 0.0307 | 2.43 |
| K a | 0.4228 | 0.6126 | 0.5976 | 0.0232 | 0.0280 | 0.0353 | 0.0289 | 2.28 |
| Rb a | 0.8140 | 0.7227 | 0.4336 | 0.0292 | 0.0309 | 0.0398 | 0.0333 | 2.63 |
| Rb a | 0.7308 | 0.3087 | 0.1436 | 0.0306 | 0.0335 | 0.0385 | 0.0342 | 2.70 |
| Rb a | 0.1303 | 0.8707 | 0.1642 | 0.0284 | 0.0351 | 0.0387 | 0.0341 | 2.69 |
| Rb a | 0.6198 | 0.0556 | 0.2624 | 0.0273 | 0.0368 | 0.0508 | 0.0383 | 3.02 |
| Rb a | 0.3629 | 0.2778 | 0.4375 | 0.0255 | 0.0336 | 0.0464 | 0.0351 | 2.77 |
| Rb a | 0.6682 | 0.4660 | 0.4895 | 0.0271 | 0.0338 | 0.0461 | 0.0356 | 2.81 |
| Cs a | 0.5092 | 0.9949 | 0.6260 | 0.0296 | 0.0357 | 0.0430 | 0.0361 | 2.85 |
| Cs a | 0.0217 | 0.2256 | 0.4476 | 0.0266 | 0.0315 | 0.0509 | 0.0363 | 2.87 |
| Cs a | 0.2055 | 0.1557 | 0.7577 | 0.0310 | 0.0358 | 0.0652 | 0.0440 | 3.47 |
| Cs a | 0.0716 | 0.4731 | 0.0280 | 0.0259 | 0.0511 | 0.0588 | 0.0453 | 3.58 |
| Cs a | 0.7276 | 0.9395 | 0.9205 | 0.0330 | 0.0354 | 0.0425 | 0.0370 | 2.92 |
| Au a | 0.8618 | 0.0970 | 0.7061 | 0.0265 | 0.0315 | 0.0623 | 0.0401 | 3.16 |
| Au a | 0.4580 | 0.4530 | 0.9732 | 0.0320 | 0.0504 | 0.0804 | 0.0543 | 4.28 |
| Au a | 0.8500 | 0.7467 | 0.1751 | 0.0299 | 0.0323 | 0.0422 | 0.0348 | 2.75 |
| Au a | 0.9682 | 0.7519 | 0.7935 | 0.0331 | 0.0353 | 0.0767 | 0.0484 | 3.82 |
| Au a | 0.4141 | 0.7552 | 0.1457 | 0.0273 | 0.0317 | 0.0407 | 0.0332 | 2.62 |
| Au a | 0.8189 | 0.2942 | 0.6417 | 0.0269 | 0.0275 | 0.0454 | 0.0333 | 2.63 |
| Tl a | 0.6718 | 0.4402 | 0.8078 | 0.0287 | 0.0331 | 0.0792 | 0.0470 | 3.71 |
| Tl a | 0.5570 | 0.6908 | 0.9709 | 0.0301 | 0.0363 | 0.0464 | 0.0376 | 2.97 |
| Tl a | 0.1199 | 0.4664 | 0.3319 | 0.0244 | 0.0454 | 0.0684 | 0.0461 | 3.64 |
| Tl a | 0.1294 | 0.7968 | 0.4205 | 0.0245 | 0.0346 | 0.0370 | 0.0321 | 2.53 |
| Tl a | 0.0642 | 0.0792 | 0.9632 | 0.0281 | 0.0346 | 0.0443 | 0.0357 | 2.82 |

| T (K) | Mean U of F | Mean U of Cl | Mean U of K | Mean U of Rb | Mean U of Cs | Mean U of Au | Mean U of Tl |
| --- | --- | --- | --- | --- | --- | --- | --- |
| 0 | 0.0061 | 0.0052 | 0.0044 | 0.0033 | 0.0029 | 0.0024 | 0.0024 |
| 100 | 0.0143 | 0.0169 | 0.0120 | 0.0121 | 0.0135 | 0.0137 | 0.0134 |
| 200 | 0.0258 | 0.0323 | 0.0226 | 0.0235 | 0.0266 | 0.0272 | 0.0265 |
| 300 | 0.0379 | 0.0480 | 0.0335 | 0.0351 | 0.0397 | 0.0407 | 0.0397 |
| 400 | 0.0502 | 0.0638 | 0.0445 | 0.0467 | 0.0529 | 0.0542 | 0.0529 |
| 600 | 0.0748 | 0.0954 | 0.0666 | 0.0700 | 0.0793 | 0.0812 | 0.0793 |
| 900 | 0.1119 | 0.1429 | 0.0997 | 0.1049 | 0.1190 | 0.1218 | 0.1189 |

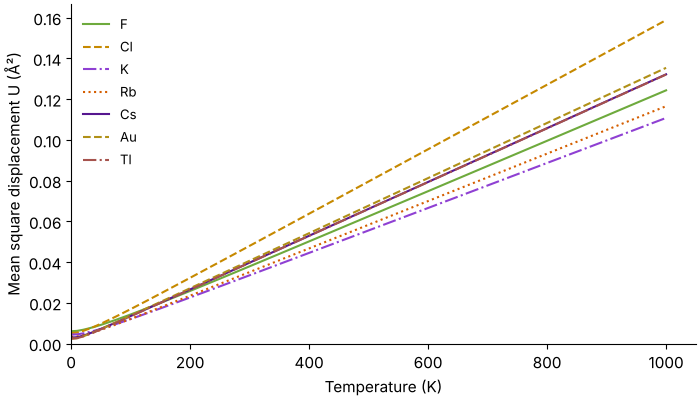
The harmonic mean square displacement along one direction in S4, averaged over directions and over each element's atoms. What remains at 0 K is zero-point motion.

#### The strongest X-ray line, worked through

For 0 1 −1, d = 10.7854 Å, so 2θ = 8.19° and sin θ/λ = 0.0464 per Å. Each element's sum is over its atoms in the calculated cell of 54, and holds their phases and thermal factors.

| Element | f (electrons) | Sum, real part | Imaginary part |
| --- | --- | --- | --- |
| F | 8.84 | 3.657 | 0.091 |
| Cl | 16.58 | −2.057 | −0.956 |
| K | 18.30 | 3.060 | 1.003 |
| Rb | 36.10 | 1.778 | −1.078 |
| Cs | 53.72 | −1.244 | 0.797 |
| Au | 78.08 | −3.035 | −1.379 |
| Tl | 79.96 | −0.163 | 0.393 |

Adding f times each sum gives |F| = 210.0 electrons. The line's strength is |F|² times the number of equivalent reflections, 2, times the Lorentz and polarisation factor (1 + cos²2θ)/(sin²θ·cos θ) = 389.1. Neutrons have the same form without the factor 1 + cos²2θ.

#### Lines

From 2θ = 3.1° to 70°, 1026 distinct reflections reach 1% of the strongest for X-rays or for neutrons. These are the 150 strongest. Reflections that overlap are listed apart.

| h k l | d (Å) | 2θ (°) | Equivalents | X-ray F (electrons) | X-ray strength (strongest = 100) | Neutron F (fm) | Neutron strength (strongest = 100) |
| --- | --- | --- | --- | --- | --- | --- | --- |
| 0 1 0 | 11.0670 | 7.98 | 2 | 98.8 | 23.3 | 16.0 | 13.0 |
| 0 0 1 | 10.8621 | 8.13 | 2 | 133.0 | 40.7 | 8.1 | 3.2 |
| 0 1 −1 | 10.7854 | 8.19 | 2 | 210.0 | 100.0 | 16.7 | 13.4 |
| 1 0 0 | 10.7791 | 8.20 | 2 | 144.0 | 46.9 | 9.7 | 4.5 |
| 1 −1 0 | 8.6243 | 10.25 | 2 | 92.6 | 12.4 | 6.7 | 1.4 |
| 1 1 −1 | 8.5427 | 10.35 | 2 | 202.6 | 58.1 | 26.1 | 20.6 |
| 1 1 0 | 7.0538 | 12.54 | 2 | 155.4 | 23.2 | 20.1 | 8.3 |
| 1 −1 1 | 6.9498 | 12.73 | 2 | 253.5 | 59.9 | 2.0 | 0.1 |
| −1 1 1 | 6.5743 | 13.46 | 2 | 170.0 | 24.0 | 10.2 | 1.9 |
| 1 0 1 | 6.4672 | 13.68 | 2 | 282.2 | 64.0 | 14.0 | 3.4 |
| 1 1 −2 | 6.4205 | 13.78 | 2 | 153.9 | 18.8 | 8.8 | 1.3 |
| 0 1 1 | 6.3649 | 13.90 | 2 | 252.9 | 49.8 | 18.9 | 6.0 |
| 0 2 −1 | 6.3186 | 14.00 | 2 | 141.4 | 15.3 | 20.9 | 7.2 |
| 1 0 −2 | 5.8870 | 15.04 | 2 | 310.7 | 64.1 | 39.1 | 22.1 |
| 2 0 −1 | 5.8472 | 15.14 | 2 | 187.1 | 22.9 | 22.5 | 7.2 |
| 1 2 −1 | 5.4652 | 16.21 | 2 | 147.1 | 12.3 | 29.9 | 11.1 |
| 2 0 0 | 5.3895 | 16.43 | 2 | 147.7 | 12.1 | 16.6 | 3.3 |
| 1 2 −2 | 5.2711 | 16.81 | 2 | 182.6 | 17.6 | 21.5 | 5.4 |
| 2 1 −2 | 5.0156 | 17.67 | 2 | 228.1 | 24.8 | 26.1 | 7.1 |
| 2 0 −2 | 4.9374 | 17.95 | 2 | 207.8 | 19.9 | 18.6 | 3.5 |
| 1 −1 2 | 4.7186 | 18.79 | 2 | 320.5 | 43.2 | 4.6 | 0.2 |
| 2 −1 1 | 4.4710 | 19.84 | 2 | 190.8 | 13.7 | 23.3 | 4.5 |
| −1 2 1 | 4.3707 | 20.30 | 2 | 314.3 | 35.4 | 40.6 | 13.2 |
| 2 −2 0 | 4.3121 | 20.58 | 2 | 204.9 | 14.6 | 17.5 | 2.4 |
| 0 3 −1 | 4.1585 | 21.35 | 2 | 223.0 | 16.1 | 23.7 | 4.1 |
| 0 3 −2 | 4.1127 | 21.59 | 2 | 255.2 | 20.5 | 23.5 | 3.9 |
| 0 1 −3 | 4.0718 | 21.81 | 2 | 269.5 | 22.4 | 29.0 | 5.8 |
| 2 1 −3 | 4.0679 | 21.83 | 2 | 37.8 | 0.4 | 44.9 | 14.0 |
| 0 2 −3 | 4.0596 | 21.88 | 2 | 388.1 | 46.2 | 40.3 | 11.2 |
| 1 3 −2 | 3.9512 | 22.48 | 2 | 239.6 | 16.6 | 18.4 | 2.2 |
| 1 0 −3 | 3.9404 | 22.55 | 2 | 201.5 | 11.7 | 30.7 | 6.2 |
| 3 0 −1 | 3.9087 | 22.73 | 2 | 229.4 | 14.9 | 65.0 | 27.1 |
| 2 0 −3 | 3.7866 | 23.48 | 2 | 271.7 | 19.5 | 70.0 | 29.6 |
| 3 0 −2 | 3.7689 | 23.59 | 2 | 360.0 | 34.0 | 26.3 | 4.1 |
| 1 −3 0 | 3.7239 | 23.88 | 2 | 314.0 | 25.2 | 20.6 | 2.5 |
| 3 1 −2 | 3.7150 | 23.93 | 2 | 229.5 | 13.4 | 40.6 | 9.6 |
| 0 3 0 | 3.6890 | 24.11 | 2 | 482.3 | 58.3 | 78.0 | 34.9 |
| 1 3 −3 | 3.6400 | 24.43 | 2 | 131.3 | 4.2 | 55.7 | 17.3 |
| 3 1 −1 | 3.6380 | 24.45 | 2 | 268.5 | 17.5 | 27.7 | 4.3 |
| 3 −1 0 | 3.6359 | 24.46 | 2 | 250.6 | 15.3 | 62.8 | 22.0 |
| 0 3 −3 | 3.5951 | 24.74 | 2 | 305.9 | 22.2 | 41.9 | 9.6 |
| 3 0 0 | 3.5930 | 24.76 | 2 | 290.1 | 19.9 | 28.9 | 4.6 |
| 1 2 1 | 3.5509 | 25.06 | 2 | 357.3 | 29.5 | 28.9 | 4.4 |
| 2 1 1 | 3.5485 | 25.08 | 2 | 457.0 | 48.2 | 45.7 | 11.1 |
| 2 2 0 | 3.5269 | 25.23 | 2 | 344.4 | 27.0 | 46.3 | 11.3 |
| 1 −2 3 | 3.4687 | 25.66 | 2 | 243.1 | 13.0 | 35.2 | 6.3 |
| 1 1 2 | 3.4556 | 25.76 | 2 | 219.9 | 10.5 | 64.6 | 21.0 |
| −3 1 2 | 3.4366 | 25.91 | 2 | 237.1 | 12.1 | 33.9 | 5.7 |
| 2 −3 1 | 3.4110 | 26.10 | 2 | 298.9 | 18.9 | 84.5 | 35.2 |
| 1 −1 3 | 3.4085 | 26.12 | 2 | 468.6 | 46.4 | 76.2 | 28.5 |
| 2 −3 0 | 3.3720 | 26.41 | 2 | 409.3 | 34.6 | 84.6 | 34.5 |
| 3 −2 0 | 3.3304 | 26.75 | 2 | 227.9 | 10.5 | 54.4 | 13.9 |
| 2 3 −3 | 3.3188 | 26.84 | 2 | 432.7 | 37.4 | 51.2 | 12.2 |
| 3 2 −2 | 3.3178 | 26.85 | 2 | 255.8 | 13.1 | 49.6 | 11.5 |
| 1 2 −4 | 3.2992 | 27.00 | 2 | 36.5 | 0.3 | 77.2 | 27.5 |
| −2 2 2 | 3.2871 | 27.11 | 2 | 478.0 | 44.7 | 50.0 | 11.5 |
| −1 1 3 | 3.2725 | 27.23 | 2 | 430.3 | 35.9 | 85.2 | 33.0 |
| −3 2 1 | 3.2575 | 27.36 | 2 | 402.9 | 31.1 | 77.1 | 26.8 |
| −2 1 3 | 3.2378 | 27.53 | 2 | 299.3 | 17.0 | 52.4 | 12.2 |
| 2 0 2 | 3.2336 | 27.56 | 2 | 407.6 | 31.4 | 17.1 | 1.3 |
| 1 −3 3 | 3.2195 | 27.69 | 2 | 374.9 | 26.3 | 82.4 | 29.9 |
| 3 −1 1 | 3.2181 | 27.70 | 2 | 635.0 | 75.4 | 150.8 | 100.0 |
| 3 2 −3 | 3.2166 | 27.71 | 2 | 410.3 | 31.4 | 66.4 | 19.4 |
| 2 2 −4 | 3.2102 | 27.77 | 2 | 250.8 | 11.7 | 59.8 | 15.6 |
| 2 1 −4 | 3.1934 | 27.92 | 2 | 391.0 | 28.1 | 57.1 | 14.1 |
| 2 3 −1 | 3.1853 | 27.99 | 2 | 539.4 | 53.2 | 117.3 | 59.3 |
| 0 4 −2 | 3.1593 | 28.22 | 2 | 405.5 | 29.5 | 103.5 | 45.4 |
| 3 2 −1 | 3.1313 | 28.48 | 2 | 266.0 | 12.5 | 81.1 | 27.5 |
| 3 −2 1 | 3.1154 | 28.63 | 2 | 481.5 | 40.4 | 108.3 | 48.5 |
| 1 0 3 | 3.0807 | 28.96 | 2 | 372.6 | 23.6 | 92.7 | 34.8 |
| 0 3 1 | 3.0702 | 29.06 | 2 | 122.1 | 2.5 | 66.0 | 17.5 |
| 0 4 −1 | 3.0580 | 29.18 | 2 | 373.2 | 23.3 | 77.4 | 23.9 |
| 1 4 −2 | 3.0366 | 29.39 | 2 | 332.0 | 18.1 | 71.4 | 20.1 |
| 0 1 3 | 3.0348 | 29.41 | 2 | 44.3 | 0.3 | 59.0 | 13.7 |
| 1 −4 1 | 3.0280 | 29.47 | 2 | 312.1 | 15.9 | 73.4 | 21.0 |
| 1 −4 2 | 3.0269 | 29.49 | 2 | 511.7 | 42.8 | 113.0 | 49.9 |
| 0 1 −4 | 2.9934 | 29.82 | 2 | 317.1 | 16.1 | 36.7 | 5.1 |
| 1 4 −3 | 2.9904 | 29.85 | 2 | 272.3 | 11.8 | 83.7 | 26.7 |
| 0 3 −4 | 2.9805 | 29.96 | 2 | 294.3 | 13.7 | 39.2 | 5.8 |
| −3 1 3 | 2.9538 | 30.23 | 2 | 359.2 | 20.0 | 77.1 | 22.1 |
| −3 2 2 | 2.9453 | 30.32 | 2 | 160.5 | 4.0 | 66.9 | 16.6 |
| 2 0 −4 | 2.9435 | 30.34 | 2 | 353.0 | 19.2 | 67.7 | 17.0 |
| 1 0 −4 | 2.9247 | 30.54 | 2 | 174.8 | 4.6 | 87.7 | 28.1 |
| 4 0 −2 | 2.9236 | 30.55 | 2 | 279.7 | 11.9 | 51.8 | 9.8 |
| 3 1 −4 | 2.9221 | 30.57 | 2 | 516.0 | 40.3 | 112.1 | 45.8 |
| 4 0 −1 | 2.9004 | 30.80 | 2 | 306.6 | 14.0 | 72.5 | 18.9 |
| 3 2 −4 | 2.8938 | 30.87 | 2 | 351.5 | 18.3 | 91.1 | 29.8 |
| −4 1 1 | 2.8656 | 31.19 | 2 | 397.7 | 22.9 | 33.1 | 3.9 |
| 2 −2 3 | 2.8541 | 31.32 | 2 | 365.7 | 19.2 | 46.2 | 7.4 |
| 3 3 −2 | 2.8221 | 31.68 | 2 | 191.9 | 5.2 | 63.6 | 13.8 |
| 1 −4 3 | 2.8152 | 31.76 | 2 | 338.7 | 16.0 | 46.8 | 7.4 |
| 2 1 2 | 2.8111 | 31.81 | 2 | 285.7 | 11.3 | 37.5 | 4.8 |
| 2 3 0 | 2.7965 | 31.98 | 2 | 115.0 | 1.8 | 68.0 | 15.5 |
| −4 1 2 | 2.7958 | 31.99 | 2 | 175.0 | 4.2 | 62.7 | 13.2 |
| 2 −1 3 | 2.7837 | 32.13 | 2 | 276.5 | 10.4 | 80.1 | 21.3 |
| 4 1 −3 | 2.7799 | 32.17 | 2 | 171.4 | 4.0 | 69.9 | 16.2 |
| 3 2 0 | 2.7727 | 32.26 | 2 | 251.2 | 8.5 | 65.1 | 14.0 |
| 2 4 −3 | 2.7685 | 32.31 | 2 | 73.7 | 0.7 | 84.0 | 23.2 |
| 0 4 0 | 2.7667 | 32.33 | 2 | 388.3 | 20.2 | 77.0 | 19.5 |
| 3 0 −4 | 2.7614 | 32.40 | 2 | 477.6 | 30.5 | 102.9 | 34.7 |
| 4 0 −3 | 2.7518 | 32.51 | 2 | 374.6 | 18.6 | 33.6 | 3.7 |
| 3 1 1 | 2.7461 | 32.58 | 2 | 368.9 | 18.0 | 87.9 | 25.1 |
| 3 −2 2 | 2.7436 | 32.61 | 2 | 294.0 | 11.4 | 97.5 | 30.8 |
| −3 3 1 | 2.7407 | 32.65 | 2 | 416.5 | 22.8 | 89.7 | 25.9 |
| 2 4 −2 | 2.7326 | 32.75 | 2 | 400.8 | 21.0 | 84.6 | 23.0 |
| 2 −4 2 | 2.7185 | 32.92 | 2 | 17.8 | 0.0 | 79.8 | 20.3 |
| 0 0 4 | 2.7155 | 32.96 | 2 | 377.1 | 18.3 | 87.5 | 24.3 |
| −2 2 3 | 2.6982 | 33.18 | 2 | 425.6 | 23.0 | 95.7 | 28.7 |
| 0 4 −4 | 2.6964 | 33.20 | 2 | 306.3 | 11.9 | 43.5 | 5.9 |
| 4 0 0 | 2.6948 | 33.22 | 2 | 254.7 | 8.2 | 67.9 | 14.4 |
| 3 3 −4 | 2.6915 | 33.26 | 2 | 316.7 | 12.7 | 25.4 | 2.0 |
| 1 −1 4 | 2.6335 | 34.02 | 2 | 285.6 | 9.8 | 73.8 | 16.3 |
| 1 2 −5 | 2.6240 | 34.14 | 2 | 343.4 | 14.1 | 45.4 | 6.1 |
| −2 1 4 | 2.5897 | 34.61 | 2 | 237.7 | 6.5 | 78.7 | 18.0 |
| 2 0 3 | 2.5677 | 34.91 | 2 | 215.6 | 5.3 | 86.1 | 21.1 |
| −1 1 4 | 2.5489 | 35.18 | 2 | 324.7 | 11.8 | 21.4 | 1.3 |
| −4 2 2 | 2.5383 | 35.33 | 2 | 453.5 | 22.7 | 119.0 | 39.5 |
| 0 5 −2 | 2.5191 | 35.61 | 2 | 339.4 | 12.5 | 67.6 | 12.6 |
| 2 −4 3 | 2.5065 | 35.80 | 2 | 374.0 | 15.0 | 37.4 | 3.8 |
| 4 1 0 | 2.5064 | 35.80 | 2 | 231.7 | 5.8 | 65.6 | 11.7 |
| 4 2 −1 | 2.4841 | 36.13 | 2 | 72.6 | 0.6 | 89.6 | 21.5 |
| 3 3 −5 | 2.4274 | 37.00 | 2 | 136.8 | 1.9 | 69.2 | 12.3 |
| 0 4 1 | 2.4162 | 37.18 | 2 | 151.4 | 2.3 | 75.1 | 14.3 |
| 2 3 1 | 2.3964 | 37.50 | 2 | 344.7 | 11.5 | 52.0 | 6.8 |
| 3 −2 3 | 2.3595 | 38.11 | 2 | 95.0 | 0.8 | 69.6 | 11.8 |
| 0 4 −5 | 2.3463 | 38.33 | 2 | 366.9 | 12.4 | 81.7 | 16.1 |
| 3 −1 3 | 2.2988 | 39.16 | 2 | 370.7 | 12.1 | 65.1 | 9.8 |
| 2 5 −4 | 2.2826 | 39.45 | 2 | 454.2 | 17.9 | 73.7 | 12.4 |
| 1 −5 0 | 2.2582 | 39.89 | 2 | 222.4 | 4.2 | 81.8 | 15.0 |
| 3 4 −5 | 2.2552 | 39.94 | 2 | 363.9 | 11.2 | 31.8 | 2.3 |
| 2 −5 3 | 2.2257 | 40.50 | 2 | 425.3 | 14.8 | 64.7 | 9.1 |
| 5 1 −1 | 2.2019 | 40.95 | 2 | 440.6 | 15.5 | 66.2 | 9.4 |
| 2 3 −6 | 2.2018 | 40.96 | 2 | 183.6 | 2.7 | 79.1 | 13.4 |
| 3 0 3 | 2.1557 | 41.87 | 2 | 285.0 | 6.2 | 74.7 | 11.4 |
| 4 −4 1 | 2.1382 | 42.23 | 2 | 394.9 | 11.6 | 5.4 | 0.1 |
| −1 1 5 | 2.0788 | 43.50 | 2 | 462.3 | 14.9 | 79.8 | 12.2 |
| −2 5 1 | 2.0399 | 44.37 | 2 | 424.6 | 12.0 | 68.9 | 8.8 |
| 4 2 1 | 2.0046 | 45.20 | 2 | 277.4 | 4.9 | 81.3 | 11.9 |
| 0 5 1 | 1.9888 | 45.57 | 2 | 241.7 | 3.7 | 93.1 | 15.3 |
| 6 1 −3 | 1.9345 | 46.93 | 2 | 522.2 | 16.0 | 137.3 | 31.7 |
| 5 2 0 | 1.8861 | 48.21 | 2 | 494.0 | 13.5 | 119.2 | 22.9 |
| 2 2 −7 | 1.8650 | 48.79 | 2 | 331.0 | 5.9 | 96.5 | 14.7 |
| 5 4 −3 | 1.8580 | 48.99 | 2 | 484.6 | 12.5 | 67.8 | 7.2 |
| 1 4 −7 | 1.8417 | 49.45 | 2 | 427.0 | 9.5 | 108.8 | 18.2 |
| 1 1 −7 | 1.7373 | 52.64 | 2 | 306.0 | 4.2 | 94.4 | 12.4 |
| −4 5 2 | 1.7277 | 52.96 | 2 | 344.7 | 5.3 | 119.8 | 19.7 |
| 4 −6 1 | 1.7167 | 53.32 | 2 | 342.2 | 5.1 | 112.6 | 17.2 |
| 4 −1 4 | 1.7019 | 53.82 | 2 | 397.9 | 6.8 | 102.8 | 14.1 |
| −4 1 7 | 1.5560 | 59.35 | 2 | 461.9 | 7.4 | 99.5 | 11.4 |
| 7 0 −6 | 1.5074 | 61.46 | 2 | 298.9 | 2.8 | 109.3 | 13.0 |

### Limits

As a test, six supercells were drawn from the harmonic phonons' own distribution of displacements, with zero-point motion. This is the rms force that the harmonic constants miss in them, as a share of the whole, at the first of 100, 300 and 600 K where it passes 40%. The test's supercell is smaller than the phonons', and has harmonic constants of its own. A large share need not shift an element's mean frequency much.

| T (K) | All atoms of S4 | F | Cl | K | Rb | Cs | Au | Tl |
| --- | --- | --- | --- | --- | --- | --- | --- | --- |
| 300 | 43% | 42% | 46% | 44% | 47% | 49% | 31% | 46% |

Texture, absorption, anomalous scattering and diffuse scattering are left out. In S4 43% of the rms force at 300 K isn't harmonic, so its values at that temperature and above are rough. No separate long-range electric term is added to the phonons, so the splitting of longitudinal from transverse optical modes is missing at Γ and rough near it.

## Local structure and the atoms' vibrations of polymorph S4

The phonons here are calculated in the learned interatomic potential that was used for the structure search.

Total scattering and X-ray absorption fine structure see distances between atoms, blurred by vibration. Neighbours tend to move together, so the blur is less than their separate motions would give. For two atoms joined by the unit vector d, the mean square relative displacement is σ² = d·U₁·d + d·U₂·d − 2⟨(d·u₁)(d·u₂)⟩, where U is an atom's own mean square displacement and the last term is summed over all the phonons with their phases.

### Polymorph S4

The phonons are the learned potential's, from a supercell of 1620 atoms and a mesh of 6×6×6 wave vectors. Distances are those of its static structure, with no thermal expansion.

#### Near contacts

Each row is a set of contacts that symmetry makes equal, in the first shell of its two elements. Two elements are listed if their shortest distance is within 1.25 times the larger of their nearest-neighbour distances. A shell ends at the widest gap in their distances that begins within 1.35 times the shortest. σ² is in Å². The last column is the share of the two atoms' separate motion at 300 K that their moving together removes.

| Pair | Length (Å) | In the primitive cell | σ² at 20 K | σ² at 100 K | σ² at 200 K | σ² at 300 K | σ² at 450 K | σ² at 600 K | Correlation |
| --- | --- | --- | --- | --- | --- | --- | --- | --- | --- |
| K–F | 2.508 | 1 | 0.0057 | 0.0063 | 0.0088 | 0.0120 | 0.0172 | 0.0225 | 80% |
| K–F | 2.515 | 1 | 0.0055 | 0.0063 | 0.0088 | 0.0119 | 0.0170 | 0.0223 | 76% |
| K–F | 2.518 | 1 | 0.0057 | 0.0064 | 0.0090 | 0.0122 | 0.0175 | 0.0229 | 80% |
| K–F | 2.521 | 1 | 0.0055 | 0.0062 | 0.0086 | 0.0117 | 0.0167 | 0.0219 | 76% |
| K–F | 2.531 | 1 | 0.0060 | 0.0069 | 0.0100 | 0.0137 | 0.0198 | 0.0260 | 80% |
| K–F | 2.538 | 1 | 0.0056 | 0.0066 | 0.0095 | 0.0131 | 0.0188 | 0.0246 | 77% |
| K–F | 2.546 | 1 | 0.0064 | 0.0074 | 0.0108 | 0.0150 | 0.0216 | 0.0284 | 81% |
| K–F | 2.555 | 1 | 0.0065 | 0.0075 | 0.0110 | 0.0153 | 0.0221 | 0.0291 | 76% |
| K–F | 2.591 | 1 | 0.0068 | 0.0081 | 0.0122 | 0.0170 | 0.0246 | 0.0325 | 71% |
| K–F | 2.602 | 1 | 0.0068 | 0.0081 | 0.0122 | 0.0170 | 0.0247 | 0.0325 | 75% |
| K–F | 2.605 | 1 | 0.0070 | 0.0087 | 0.0134 | 0.0189 | 0.0275 | 0.0363 | 70% |
| K–F | 2.606 | 1 | 0.0070 | 0.0085 | 0.0129 | 0.0181 | 0.0263 | 0.0347 | 72% |
| K–F | 2.619 | 1 | 0.0067 | 0.0083 | 0.0127 | 0.0179 | 0.0259 | 0.0342 | 70% |
| K–F | 2.649 | 1 | 0.0070 | 0.0091 | 0.0143 | 0.0202 | 0.0294 | 0.0388 | 61% |
| K–F | 2.881 | 1 | 0.0127 | 0.0229 | 0.0414 | 0.0608 | 0.0903 | 0.1199 | 25% |
| Rb–F | 2.609 | 1 | 0.0050 | 0.0057 | 0.0083 | 0.0114 | 0.0164 | 0.0215 | 81% |
| Rb–F | 2.631 | 1 | 0.0055 | 0.0066 | 0.0098 | 0.0137 | 0.0199 | 0.0262 | 82% |
| Rb–F | 2.641 | 1 | 0.0051 | 0.0061 | 0.0091 | 0.0126 | 0.0182 | 0.0239 | 83% |
| Rb–F | 2.649 | 1 | 0.0050 | 0.0060 | 0.0089 | 0.0124 | 0.0178 | 0.0234 | 76% |
| Rb–F | 2.651 | 1 | 0.0055 | 0.0066 | 0.0099 | 0.0138 | 0.0200 | 0.0263 | 81% |
| Rb–F | 2.711 | 1 | 0.0060 | 0.0077 | 0.0121 | 0.0171 | 0.0249 | 0.0328 | 77% |
| Rb–F | 2.749 | 1 | 0.0067 | 0.0090 | 0.0146 | 0.0208 | 0.0305 | 0.0403 | 71% |
| Rb–F | 2.802 | 1 | 0.0078 | 0.0114 | 0.0194 | 0.0280 | 0.0414 | 0.0548 | 66% |
| Rb–F | 2.826 | 1 | 0.0075 | 0.0119 | 0.0204 | 0.0295 | 0.0435 | 0.0577 | 56% |
| Rb–F | 2.915 | 1 | 0.0118 | 0.0230 | 0.0422 | 0.0623 | 0.0927 | 0.1232 | 40% |
| Cs–F | 2.843 | 1 | 0.0062 | 0.0083 | 0.0134 | 0.0191 | 0.0281 | 0.0371 | 76% |
| Cs–F | 2.874 | 1 | 0.0062 | 0.0086 | 0.0141 | 0.0202 | 0.0296 | 0.0392 | 72% |
| Cs–F | 2.916 | 1 | 0.0068 | 0.0103 | 0.0173 | 0.0250 | 0.0369 | 0.0489 | 75% |
| Cs–F | 2.918 | 1 | 0.0073 | 0.0103 | 0.0173 | 0.0250 | 0.0369 | 0.0489 | 68% |
| Cs–F | 2.928 | 1 | 0.0074 | 0.0109 | 0.0184 | 0.0267 | 0.0393 | 0.0521 | 67% |
| Cs–F | 3.032 | 1 | 0.0090 | 0.0151 | 0.0269 | 0.0393 | 0.0583 | 0.0774 | 54% |
| Tl–F | 2.278 | 1 | 0.0031 | 0.0034 | 0.0043 | 0.0056 | 0.0078 | 0.0101 | 91% |
| Tl–F | 2.304 | 1 | 0.0035 | 0.0038 | 0.0050 | 0.0066 | 0.0092 | 0.0120 | 90% |
| Tl–F | 2.335 | 1 | 0.0037 | 0.0041 | 0.0054 | 0.0073 | 0.0103 | 0.0135 | 87% |
| Tl–F | 2.337 | 1 | 0.0037 | 0.0041 | 0.0054 | 0.0073 | 0.0103 | 0.0135 | 87% |
| Tl–F | 2.345 | 1 | 0.0038 | 0.0043 | 0.0058 | 0.0078 | 0.0111 | 0.0145 | 90% |
| Tl–F | 2.361 | 1 | 0.0040 | 0.0044 | 0.0061 | 0.0082 | 0.0117 | 0.0154 | 90% |
| Tl–F | 2.373 | 1 | 0.0041 | 0.0046 | 0.0064 | 0.0087 | 0.0124 | 0.0162 | 86% |
| K–Cl | 3.057 | 1 | 0.0058 | 0.0077 | 0.0125 | 0.0179 | 0.0262 | 0.0346 | 67% |
| K–Cl | 3.068 | 1 | 0.0065 | 0.0090 | 0.0150 | 0.0217 | 0.0319 | 0.0422 | 78% |
| K–Cl | 3.089 | 1 | 0.0060 | 0.0082 | 0.0135 | 0.0194 | 0.0286 | 0.0378 | 67% |
| K–Cl | 3.093 | 1 | 0.0056 | 0.0084 | 0.0141 | 0.0203 | 0.0298 | 0.0395 | 61% |
| K–Cl | 3.094 | 1 | 0.0065 | 0.0091 | 0.0152 | 0.0219 | 0.0323 | 0.0428 | 73% |
| K–Cl | 3.139 | 1 | 0.0062 | 0.0096 | 0.0164 | 0.0238 | 0.0351 | 0.0465 | 62% |
| K–Cl | 3.140 | 1 | 0.0063 | 0.0099 | 0.0169 | 0.0245 | 0.0362 | 0.0479 | 65% |
| K–Cl | 3.168 | 1 | 0.0067 | 0.0102 | 0.0173 | 0.0251 | 0.0371 | 0.0492 | 62% |
| K–Cl | 3.214 | 1 | 0.0079 | 0.0128 | 0.0226 | 0.0329 | 0.0488 | 0.0648 | 51% |
| K–Cl | 3.228 | 1 | 0.0084 | 0.0143 | 0.0255 | 0.0374 | 0.0555 | 0.0737 | 46% |
| K–Cl | 3.250 | 1 | 0.0083 | 0.0149 | 0.0267 | 0.0392 | 0.0581 | 0.0772 | 41% |
| K–Cl | 3.284 | 1 | 0.0081 | 0.0146 | 0.0262 | 0.0384 | 0.0570 | 0.0757 | 46% |
| K–Cl | 3.295 | 1 | 0.0094 | 0.0177 | 0.0324 | 0.0477 | 0.0709 | 0.0943 | 53% |
| K–Cl | 3.472 | 1 | 0.0152 | 0.0428 | 0.0825 | 0.1229 | 0.1838 | 0.2447 | 19% |
| K–Cl | 3.476 | 1 | 0.0116 | 0.0258 | 0.0485 | 0.0719 | 0.1072 | 0.1427 | 13% |
| K–Cl | 3.658 | 1 | 0.0169 | 0.0498 | 0.0965 | 0.1438 | 0.2151 | 0.2865 | −7% |
| Rb–Cl | 3.208 | 1 | 0.0049 | 0.0080 | 0.0138 | 0.0201 | 0.0297 | 0.0394 | 66% |
| Rb–Cl | 3.216 | 1 | 0.0053 | 0.0081 | 0.0140 | 0.0204 | 0.0301 | 0.0400 | 64% |
| Rb–Cl | 3.217 | 1 | 0.0057 | 0.0087 | 0.0151 | 0.0219 | 0.0324 | 0.0430 | 65% |
| Rb–Cl | 3.233 | 1 | 0.0055 | 0.0086 | 0.0150 | 0.0218 | 0.0322 | 0.0428 | 67% |
| Rb–Cl | 3.246 | 1 | 0.0059 | 0.0094 | 0.0165 | 0.0241 | 0.0356 | 0.0473 | 65% |
| Rb–Cl | 3.251 | 1 | 0.0058 | 0.0093 | 0.0163 | 0.0239 | 0.0353 | 0.0469 | 61% |
| Rb–Cl | 3.251 | 1 | 0.0058 | 0.0093 | 0.0164 | 0.0239 | 0.0354 | 0.0469 | 64% |
| Rb–Cl | 3.258 | 1 | 0.0057 | 0.0090 | 0.0157 | 0.0228 | 0.0338 | 0.0449 | 64% |
| Rb–Cl | 3.266 | 1 | 0.0057 | 0.0091 | 0.0160 | 0.0234 | 0.0346 | 0.0459 | 70% |
| Rb–Cl | 3.275 | 1 | 0.0058 | 0.0096 | 0.0169 | 0.0247 | 0.0366 | 0.0485 | 67% |
| Rb–Cl | 3.275 | 1 | 0.0056 | 0.0090 | 0.0157 | 0.0229 | 0.0339 | 0.0450 | 66% |
| Rb–Cl | 3.277 | 1 | 0.0058 | 0.0095 | 0.0167 | 0.0243 | 0.0361 | 0.0479 | 64% |
| Rb–Cl | 3.280 | 1 | 0.0065 | 0.0111 | 0.0200 | 0.0293 | 0.0435 | 0.0578 | 66% |
| Rb–Cl | 3.306 | 1 | 0.0055 | 0.0114 | 0.0209 | 0.0307 | 0.0456 | 0.0607 | 55% |
| Rb–Cl | 3.317 | 1 | 0.0060 | 0.0107 | 0.0192 | 0.0281 | 0.0417 | 0.0553 | 56% |
| Rb–Cl | 3.329 | 1 | 0.0062 | 0.0115 | 0.0209 | 0.0306 | 0.0455 | 0.0605 | 55% |
| Rb–Cl | 3.332 | 1 | 0.0070 | 0.0128 | 0.0233 | 0.0343 | 0.0509 | 0.0677 | 49% |
| Rb–Cl | 3.334 | 1 | 0.0066 | 0.0120 | 0.0217 | 0.0319 | 0.0474 | 0.0630 | 60% |
| Rb–Cl | 3.343 | 1 | 0.0065 | 0.0115 | 0.0207 | 0.0304 | 0.0452 | 0.0600 | 60% |
| Rb–Cl | 3.404 | 1 | 0.0073 | 0.0146 | 0.0269 | 0.0396 | 0.0590 | 0.0785 | 45% |
| Rb–Cl | 3.438 | 1 | 0.0090 | 0.0203 | 0.0382 | 0.0567 | 0.0845 | 0.1125 | 36% |
| Rb–Cl | 3.450 | 1 | 0.0077 | 0.0164 | 0.0305 | 0.0451 | 0.0672 | 0.0894 | 45% |
| Rb–Cl | 3.457 | 1 | 0.0086 | 0.0184 | 0.0345 | 0.0510 | 0.0761 | 0.1012 | 45% |
| Rb–Cl | 3.497 | 1 | 0.0092 | 0.0209 | 0.0395 | 0.0585 | 0.0873 | 0.1162 | 28% |
| Rb–Cl | 3.529 | 1 | 0.0094 | 0.0226 | 0.0428 | 0.0636 | 0.0950 | 0.1264 | 34% |
| Rb–Cl | 3.550 | 1 | 0.0099 | 0.0289 | 0.0558 | 0.0830 | 0.1240 | 0.1652 | 21% |
| Rb–Cl | 3.656 | 1 | 0.0093 | 0.0297 | 0.0574 | 0.0855 | 0.1279 | 0.1703 | 6% |
| Rb–Cl | 3.795 | 1 | 0.0112 | 0.0375 | 0.0729 | 0.1087 | 0.1627 | 0.2167 | 5% |
| Rb–Cl | 3.839 | 1 | 0.0100 | 0.0271 | 0.0519 | 0.0772 | 0.1153 | 0.1535 | 9% |
| Rb–Cl | 4.080 | 1 | 0.0117 | 0.0404 | 0.0788 | 0.1176 | 0.1760 | 0.2345 | −5% |
| Cs–Cl | 3.306 | 1 | 0.0047 | 0.0072 | 0.0123 | 0.0179 | 0.0264 | 0.0351 | 72% |
| Cs–Cl | 3.337 | 1 | 0.0050 | 0.0077 | 0.0133 | 0.0194 | 0.0286 | 0.0380 | 72% |
| Cs–Cl | 3.355 | 1 | 0.0046 | 0.0071 | 0.0122 | 0.0178 | 0.0263 | 0.0349 | 70% |
| Cs–Cl | 3.364 | 1 | 0.0050 | 0.0079 | 0.0138 | 0.0201 | 0.0297 | 0.0394 | 68% |
| Cs–Cl | 3.377 | 1 | 0.0053 | 0.0091 | 0.0162 | 0.0237 | 0.0351 | 0.0467 | 68% |
| Cs–Cl | 3.382 | 1 | 0.0047 | 0.0087 | 0.0155 | 0.0227 | 0.0337 | 0.0447 | 67% |
| Cs–Cl | 3.383 | 1 | 0.0047 | 0.0075 | 0.0130 | 0.0189 | 0.0280 | 0.0371 | 68% |
| Cs–Cl | 3.391 | 1 | 0.0053 | 0.0089 | 0.0157 | 0.0230 | 0.0340 | 0.0452 | 78% |
| Cs–Cl | 3.405 | 1 | 0.0054 | 0.0089 | 0.0158 | 0.0231 | 0.0343 | 0.0456 | 74% |
| Cs–Cl | 3.418 | 1 | 0.0055 | 0.0094 | 0.0168 | 0.0247 | 0.0366 | 0.0486 | 62% |
| Cs–Cl | 3.479 | 1 | 0.0067 | 0.0126 | 0.0231 | 0.0340 | 0.0506 | 0.0673 | 61% |
| Cs–Cl | 3.483 | 1 | 0.0061 | 0.0112 | 0.0204 | 0.0300 | 0.0446 | 0.0593 | 69% |
| Cs–Cl | 3.495 | 1 | 0.0064 | 0.0123 | 0.0225 | 0.0332 | 0.0494 | 0.0656 | 52% |
| Cs–Cl | 3.506 | 1 | 0.0064 | 0.0129 | 0.0237 | 0.0350 | 0.0521 | 0.0693 | 55% |
| Cs–Cl | 3.513 | 1 | 0.0062 | 0.0130 | 0.0240 | 0.0354 | 0.0527 | 0.0701 | 62% |
| Cs–Cl | 3.538 | 1 | 0.0066 | 0.0133 | 0.0246 | 0.0363 | 0.0540 | 0.0718 | 44% |
| Cs–Cl | 3.568 | 1 | 0.0076 | 0.0161 | 0.0301 | 0.0445 | 0.0664 | 0.0883 | 53% |
| Cs–Cl | 3.572 | 1 | 0.0071 | 0.0148 | 0.0276 | 0.0408 | 0.0609 | 0.0810 | 44% |
| Cs–Cl | 3.587 | 1 | 0.0077 | 0.0177 | 0.0334 | 0.0496 | 0.0739 | 0.0984 | 34% |
| Cs–Cl | 3.607 | 1 | 0.0075 | 0.0158 | 0.0296 | 0.0438 | 0.0653 | 0.0869 | 48% |
| Cs–Cl | 3.626 | 1 | 0.0078 | 0.0174 | 0.0327 | 0.0485 | 0.0724 | 0.0963 | 45% |
| Cs–Cl | 3.658 | 1 | 0.0093 | 0.0237 | 0.0453 | 0.0673 | 0.1006 | 0.1339 | 45% |
| Cs–Cl | 3.682 | 1 | 0.0096 | 0.0254 | 0.0487 | 0.0725 | 0.1084 | 0.1443 | 43% |
| Cs–Cl | 3.710 | 1 | 0.0091 | 0.0242 | 0.0464 | 0.0691 | 0.1032 | 0.1375 | 34% |
| Cs–Cl | 3.732 | 1 | 0.0104 | 0.0297 | 0.0574 | 0.0855 | 0.1278 | 0.1703 | 16% |
| Cs–Cl | 3.762 | 1 | 0.0083 | 0.0220 | 0.0420 | 0.0624 | 0.0932 | 0.1241 | 25% |
| Cs–Cl | 3.931 | 1 | 0.0115 | 0.0335 | 0.0649 | 0.0968 | 0.1448 | 0.1929 | 13% |
| Cs–Cl | 4.101 | 1 | 0.0128 | 0.0414 | 0.0807 | 0.1204 | 0.1803 | 0.2402 | −3% |
| Cs–Cl | 4.272 | 1 | 0.0140 | 0.0512 | 0.1005 | 0.1501 | 0.2248 | 0.2995 | −15% |
| Cs–Cl | 4.347 | 1 | 0.0133 | 0.0489 | 0.0959 | 0.1433 | 0.2145 | 0.2859 | −9% |
| Au–Cl | 2.266 | 1 | 0.0016 | 0.0016 | 0.0019 | 0.0024 | 0.0033 | 0.0042 | 96% |
| Au–Cl | 2.268 | 1 | 0.0016 | 0.0017 | 0.0020 | 0.0024 | 0.0033 | 0.0043 | 96% |
| Au–Cl | 2.269 | 1 | 0.0016 | 0.0017 | 0.0020 | 0.0025 | 0.0034 | 0.0043 | 97% |
| Au–Cl | 2.270 | 1 | 0.0016 | 0.0017 | 0.0020 | 0.0025 | 0.0034 | 0.0043 | 97% |
| Au–Cl | 2.271 | 1 | 0.0016 | 0.0017 | 0.0020 | 0.0025 | 0.0034 | 0.0044 | 97% |
| Au–Cl | 2.275 | 1 | 0.0017 | 0.0017 | 0.0020 | 0.0026 | 0.0035 | 0.0045 | 98% |
| Au–Cl | 2.277 | 1 | 0.0017 | 0.0017 | 0.0020 | 0.0026 | 0.0035 | 0.0045 | 97% |
| Au–Cl | 2.278 | 1 | 0.0017 | 0.0017 | 0.0021 | 0.0026 | 0.0036 | 0.0046 | 98% |
| Au–Cl | 2.279 | 1 | 0.0017 | 0.0017 | 0.0021 | 0.0026 | 0.0035 | 0.0045 | 98% |
| Au–Cl | 2.281 | 1 | 0.0017 | 0.0017 | 0.0021 | 0.0026 | 0.0036 | 0.0046 | 98% |
| Au–Cl | 2.284 | 1 | 0.0017 | 0.0018 | 0.0021 | 0.0027 | 0.0036 | 0.0047 | 98% |
| Au–Cl | 2.285 | 1 | 0.0017 | 0.0018 | 0.0021 | 0.0027 | 0.0037 | 0.0048 | 98% |

Where a shell is narrow, a measurement sees its thermal σ² and the static variance of its lengths added together. By kind, and split at any gap of over 0.2 Å, these are:

| Pair | Contacts in the primitive cell | Mean length (Å) | Static variance (Å²) | Thermal σ² at 20 K (Å²) | At 300 K | Range of lengths (Å) | Range of σ² at 300 K |
| --- | --- | --- | --- | --- | --- | --- | --- |
| K–F from 2.51 Å | 14 | 2.565 | 0.0020 | 0.0063 | 0.0153 | 2.508 to 2.649 | 0.0117 to 0.0202 |
| K–F from 2.88 Å | 1 | 2.881 | 0.0000 | 0.0127 | 0.0608 | 2.881 to 2.881 | 0.0608 to 0.0608 |
| Rb–F | 10 | 2.718 | 0.0093 | 0.0066 | 0.0222 | 2.609 to 2.915 | 0.0114 to 0.0623 |
| Cs–F | 6 | 2.919 | 0.0034 | 0.0072 | 0.0259 | 2.843 to 3.032 | 0.0191 to 0.0393 |
| Tl–F | 7 | 2.333 | 0.0009 | 0.0037 | 0.0074 | 2.278 to 2.373 | 0.0056 to 0.0087 |
| K–Cl | 16 | 3.233 | 0.0277 | 0.0085 | 0.0443 | 3.057 to 3.658 | 0.0179 to 0.1438 |
| Rb–Cl from 3.21 Å | 29 | 3.373 | 0.0270 | 0.0070 | 0.0399 | 3.208 to 3.839 | 0.0201 to 0.1087 |
| Rb–Cl from 4.08 Å | 1 | 4.080 | 0.0000 | 0.0117 | 0.1176 | 4.080 to 4.080 | 0.1176 to 0.1176 |
| Cs–Cl | 30 | 3.596 | 0.0676 | 0.0075 | 0.0503 | 3.306 to 4.347 | 0.0178 to 0.1501 |
| Au–Cl | 12 | 2.275 | 0.0000 | 0.0017 | 0.0026 | 2.266 to 2.285 | 0.0024 to 0.0027 |

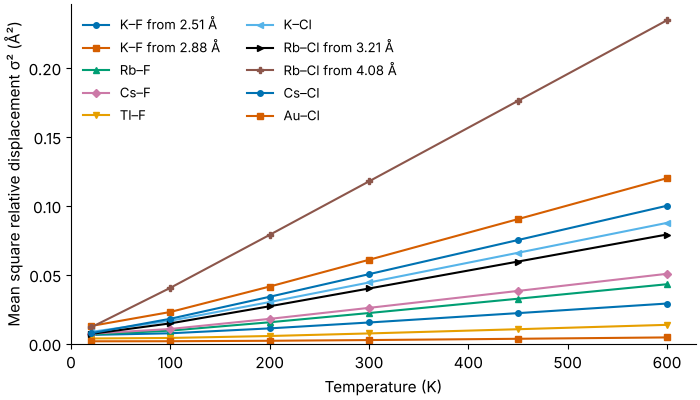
The mean σ² of each kind of near contact in S4. A stiff bond has a small value that rises slowly.

#### Pair distribution

Every pair within 13.5 Å adds a Gaussian of variance σ² at its distance. With ρᵢⱼ(r) the pairs of two elements per Å and per atom, each counted from both of its atoms, ρ the atoms per Å³ and w an element's weight, G(r) = Σ wᵢ·wⱼ·ρᵢⱼ(r)/(⟨w⟩²·r) − 4πr·ρ. Here ρ = 1/29.086. For X-rays w is taken as the atomic number, and for neutrons it is the natural element's scattering length in pymatgen's table. At 300 K, in 1/Å²:

| r (Å) | X-rays | neutrons |
| --- | --- | --- |
| 1.20 | −0.52 | −0.52 |
| 1.30 | −0.56 | −0.56 |
| 1.40 | −0.60 | −0.60 |
| 1.50 | −0.65 | −0.65 |
| 1.60 | −0.69 | −0.69 |
| 1.70 | −0.73 | −0.73 |
| 1.80 | −0.78 | −0.78 |
| 1.90 | −0.82 | −0.82 |
| 2.00 | −0.86 | −0.86 |
| 2.10 | −0.89 | −0.89 |
| 2.20 | −0.23 | −0.08 |
| 2.30 | 0.83 | 1.24 |
| 2.40 | −0.68 | −0.47 |
| 2.50 | −0.89 | −0.65 |
| 2.60 | −0.91 | −0.61 |
| 2.70 | −0.89 | −0.65 |
| 2.80 | −0.79 | −0.66 |
| 2.90 | −0.57 | −0.54 |
| 3.00 | −0.36 | −0.32 |
| 3.10 | −0.15 | 0.00 |
| 3.20 | 0.15 | 0.40 |
| 3.30 | 0.46 | 0.70 |
| 3.40 | 0.65 | 0.78 |
| 3.50 | 0.72 | 0.72 |
| 3.60 | 0.77 | 0.69 |
| 3.70 | 0.83 | 0.71 |
| 3.80 | 0.86 | 0.73 |
| 3.90 | 0.84 | 0.69 |
| 4.00 | 0.77 | 0.59 |
| 4.10 | 0.67 | 0.45 |
| 4.20 | 0.54 | 0.29 |
| 4.30 | 0.38 | 0.13 |
| 4.40 | 0.20 | 0.02 |
| 4.50 | 0.09 | 0.20 |
| 4.60 | −0.03 | 0.06 |
| 4.70 | −0.17 | −0.34 |
| 4.80 | −0.26 | −0.46 |
| 4.90 | −0.34 | −0.51 |
| 5.00 | −0.40 | −0.53 |
| 5.10 | −0.44 | −0.52 |
| 5.20 | −0.46 | −0.49 |
| 5.30 | −0.46 | −0.42 |
| 5.40 | −0.47 | −0.34 |
| 5.50 | −0.48 | −0.26 |
| 5.60 | −0.49 | −0.18 |
| 5.70 | −0.51 | −0.13 |
| 5.80 | −0.51 | −0.09 |
| 5.90 | −0.49 | −0.07 |
| 6.00 | −0.43 | −0.04 |
| 6.10 | −0.33 | 0.00 |
| 6.20 | −0.19 | 0.05 |
| 6.30 | −0.01 | 0.12 |
| 6.40 | 0.17 | 0.17 |
| 6.50 | 0.32 | 0.21 |
| 6.60 | 0.42 | 0.23 |
| 6.70 | 0.47 | 0.24 |
| 6.80 | 0.46 | 0.25 |
| 6.90 | 0.42 | 0.26 |
| 7.00 | 0.36 | 0.25 |
| 7.10 | 0.28 | 0.23 |
| 7.20 | 0.20 | 0.18 |
| 7.30 | 0.13 | 0.12 |
| 7.40 | 0.09 | 0.06 |
| 7.50 | 0.09 | 0.03 |
| 7.60 | 0.11 | 0.00 |
| 7.70 | 0.14 | −0.01 |
| 7.80 | 0.14 | −0.02 |
| 7.90 | 0.12 | −0.03 |
| 8.00 | 0.06 | −0.04 |

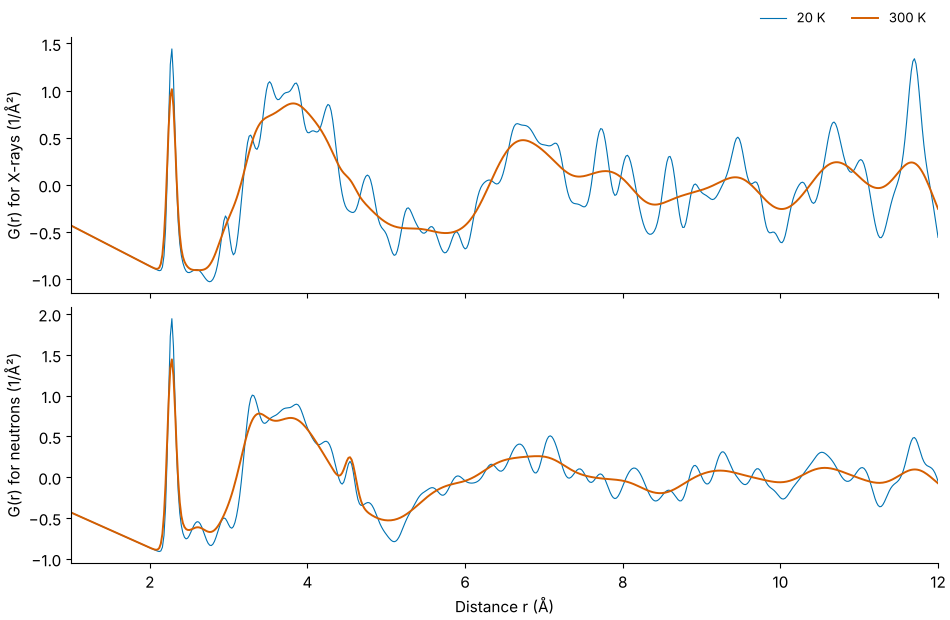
The reduced pair distribution function of S4 at 20 and 300 K, weighted for X-rays and for neutrons. The peaks' widths come from harmonic vibration alone, with no instrument's blur.

#### Kinetic energies and isotopes

An atom's kinetic energy K is half of its share of every mode's energy, and its mean force constant is its mass times its mean square angular frequency. K exceeds the classical 3kT/2 by an amount that, when hot, goes as the force constant over the mass, so among one element's sites the stiffest draws the heavy isotopes most. Modes too soft to count elsewhere are given their classical energy here. For a nominal isotope one unit heavier than the element's mean mass m, whether or not it has one, ln β = (K/kT − 3/2)/(m + 1), to first order in the mass. For the first site below at 300 K that is (42.514/25.852 − 1.5)/(19.00 + 1) = 7.23×10⁻³. Between two phases at equilibrium the difference of their 1000 ln β is the vibrational part of the fractionation, per thousand. In the heaviest elements the nucleus's size matters more.

| Element | Atoms | Nearest neighbour (Å) | K at 20 K (meV) | K at 300 K | K at 600 K | Force constant (N/m) | 1000 ln β at 300 K | At 600 K |
| --- | --- | --- | --- | --- | --- | --- | --- | --- |
| F | 1 | 2.278 | 19.317 | 42.514 | 79.468 | 58 | 7.23 | 1.85 |
| F | 1 | 2.304 | 20.435 | 42.645 | 79.526 | 60 | 7.48 | 1.91 |
| F | 1 | 2.335 | 19.391 | 42.385 | 79.394 | 56 | 6.98 | 1.78 |
| F | 1 | 2.546 | 18.274 | 41.841 | 79.109 | 47 | 5.93 | 1.50 |
| F | 1 | 2.345 | 20.373 | 42.632 | 79.519 | 60 | 7.46 | 1.90 |
| F | 1 | 2.361 | 16.964 | 41.465 | 78.918 | 41 | 5.20 | 1.32 |
| F | 1 | 2.373 | 17.474 | 41.609 | 78.991 | 43 | 5.48 | 1.39 |
| F | 1 | 2.591 | 15.641 | 41.123 | 78.743 | 36 | 4.54 | 1.15 |
| F | 1 | 2.337 | 18.085 | 41.921 | 79.155 | 48 | 6.08 | 1.55 |
| Cl | 1 | 3.214 | 10.674 | 39.820 | 78.079 | 29 | 1.11 | 0.28 |
| Cl | 1 | 2.284 | 14.767 | 41.472 | 78.937 | 78 | 2.86 | 0.73 |
| Cl | 1 | 3.083 | 10.325 | 39.760 | 78.049 | 28 | 1.04 | 0.26 |
| Cl | 1 | 2.281 | 15.233 | 41.589 | 78.997 | 82 | 2.98 | 0.76 |
| Cl | 1 | 2.927 | 10.798 | 39.901 | 78.121 | 32 | 1.19 | 0.30 |
| Cl | 1 | 2.266 | 15.918 | 41.908 | 79.166 | 91 | 3.32 | 0.85 |
| Cl | 1 | 2.270 | 15.358 | 41.705 | 79.060 | 85 | 3.11 | 0.80 |
| Cl | 1 | 2.269 | 16.338 | 41.884 | 79.151 | 90 | 3.30 | 0.85 |
| Cl | 1 | 2.917 | 11.130 | 39.924 | 78.133 | 32 | 1.22 | 0.31 |
| Cl | 1 | 2.278 | 16.782 | 41.881 | 79.145 | 90 | 3.29 | 0.84 |
| Cl | 1 | 2.285 | 15.464 | 41.566 | 78.983 | 81 | 2.96 | 0.76 |
| Cl | 1 | 3.068 | 10.258 | 39.763 | 78.051 | 28 | 1.05 | 0.26 |
| Cl | 1 | 2.279 | 16.015 | 41.742 | 79.075 | 86 | 3.15 | 0.81 |
| Cl | 1 | 2.275 | 14.753 | 41.509 | 78.957 | 79 | 2.90 | 0.74 |
| Cl | 1 | 2.268 | 16.063 | 41.865 | 79.142 | 90 | 3.28 | 0.84 |
| Cl | 1 | 2.277 | 16.593 | 41.895 | 79.154 | 91 | 3.31 | 0.85 |
| Cl | 1 | 3.057 | 10.926 | 39.902 | 78.121 | 32 | 1.19 | 0.30 |
| Cl | 1 | 2.271 | 16.711 | 41.983 | 79.201 | 93 | 3.40 | 0.87 |
| K | 1 | 2.515 | 11.924 | 40.203 | 78.275 | 45 | 1.37 | 0.35 |
| K | 1 | 2.508 | 12.024 | 40.271 | 78.310 | 47 | 1.44 | 0.36 |
| K | 1 | 2.546 | 12.459 | 40.315 | 78.331 | 48 | 1.48 | 0.37 |
| K | 1 | 2.555 | 12.202 | 40.238 | 78.293 | 46 | 1.41 | 0.36 |
| K | 1 | 2.521 | 12.852 | 40.418 | 78.385 | 52 | 1.58 | 0.40 |
| Rb | 1 | 3.217 | 6.675 | 39.201 | 77.768 | 29 | 0.19 | 0.05 |
| Rb | 1 | 2.631 | 7.391 | 39.327 | 77.832 | 37 | 0.25 | 0.06 |
| Rb | 1 | 2.749 | 7.235 | 39.285 | 77.810 | 34 | 0.23 | 0.06 |
| Rb | 1 | 2.609 | 7.542 | 39.399 | 77.869 | 42 | 0.28 | 0.07 |
| Rb | 1 | 2.649 | 7.489 | 39.349 | 77.843 | 39 | 0.26 | 0.06 |
| Rb | 1 | 2.651 | 7.475 | 39.356 | 77.846 | 39 | 0.26 | 0.06 |
| Cs | 1 | 2.928 | 5.674 | 39.080 | 77.707 | 32 | 0.09 | 0.02 |
| Cs | 1 | 3.032 | 5.900 | 39.114 | 77.725 | 36 | 0.10 | 0.02 |
| Cs | 1 | 2.918 | 5.603 | 39.084 | 77.709 | 32 | 0.09 | 0.02 |
| Cs | 1 | 2.874 | 5.453 | 39.065 | 77.700 | 30 | 0.08 | 0.02 |
| Cs | 1 | 2.843 | 5.345 | 39.044 | 77.689 | 28 | 0.08 | 0.02 |
| Au | 1 | 2.279 | 7.191 | 39.692 | 78.025 | 148 | 0.18 | 0.05 |
| Au | 1 | 2.278 | 6.769 | 39.651 | 78.005 | 141 | 0.17 | 0.04 |
| Au | 1 | 2.269 | 6.986 | 39.689 | 78.025 | 148 | 0.18 | 0.05 |
| Au | 1 | 2.275 | 6.810 | 39.655 | 78.006 | 142 | 0.17 | 0.04 |
| Au | 1 | 2.266 | 7.204 | 39.728 | 78.045 | 154 | 0.19 | 0.05 |
| Au | 1 | 2.271 | 7.378 | 39.725 | 78.042 | 153 | 0.18 | 0.05 |
| Tl | 1 | 2.278 | 4.838 | 39.065 | 77.702 | 48 | 0.05 | 0.01 |
| Tl | 1 | 2.304 | 5.546 | 39.192 | 77.766 | 68 | 0.08 | 0.02 |
| Tl | 1 | 2.335 | 5.236 | 39.118 | 77.728 | 56 | 0.06 | 0.02 |
| Tl | 1 | 2.337 | 5.518 | 39.170 | 77.754 | 64 | 0.07 | 0.02 |
| Tl | 1 | 2.361 | 5.162 | 39.086 | 77.711 | 51 | 0.06 | 0.01 |

### Limits

As a test, six supercells were drawn from the harmonic phonons' own distribution of displacements, with zero-point motion. This is the rms force that the harmonic constants miss in them, as a share of the whole, at the first of 100, 300 and 600 K where it passes 40%. The test's supercell is smaller than the phonons', and has harmonic constants of its own. A large share need not shift an element's mean frequency much.

| T (K) | All atoms of S4 | F | Cl | K | Rb | Cs | Au | Tl |
| --- | --- | --- | --- | --- | --- | --- | --- | --- |
| 300 | 43% | 42% | 46% | 44% | 47% | 49% | 31% | 46% |

The motion is harmonic, so the peaks are symmetric. These values have no error bar of their own. In S4 43% of the rms force at 300 K isn't harmonic, so its values at that temperature and above are rough. No separate long-range electric term is added to the phonons, so the splitting of longitudinal from transverse optical modes is missing at Γ and rough near it. The Rb–Cl shell has no clear end, as the next distance after 4.080 Å is 4.333 Å.

## Optical properties of Cs5K5Rb6Tl5Au6Cl18F9 in polymorph S4

It is one ordered structure, in space group P1.

#### Set-up

The cell has 54 atoms, and these vectors in Å, which fix the axes x, y and z and all fractional coordinates: a₁ = (11.5966, -0.0214, -0.0403); a₂ = (-0.0499, 12.5251, 0.0357); a₃ = (-4.6254, -5.9221, 10.7317). The ground state is that of r²SCAN+rVV10 in VASP, at 600 eV on a 2×2×2 mesh, with 522 valence electrons.

```
       N       E                     dE             d eps       ncg     rms          rms(c)
DAV:   1    -0.105829327255E+04   -0.10583E+04   -0.43495E+01  8704   0.556E+01    0.398E+01
DAV:   2    -0.105546905395E+04    0.28242E+01   -0.94635E+00  8800   0.219E+01    0.275E+01
DAV:   3    -0.105517517706E+04    0.29388E+00   -0.61176E+00  9168   0.142E+01    0.925E+00
DAV:   4    -0.105505536003E+04    0.11982E+00   -0.13898E+00  8832   0.998E+00    0.708E+00
DAV:   5    -0.105503652233E+04    0.18838E-01   -0.40236E-01  8664   0.239E+00    0.352E+00
DAV:   6    -0.105503437745E+04    0.21449E-02   -0.11469E-01  9128   0.269E+00    0.236E+00
DAV:   7    -0.105502913249E+04    0.52450E-02   -0.50169E-02  8968   0.730E-01    0.256E+00
DAV:   8    -0.105501699574E+04    0.12137E-01   -0.14955E-02  9432   0.996E-01    0.972E-01
DAV:   9    -0.105501530581E+04    0.16899E-02   -0.15986E-02  9480   0.550E-01    0.187E-01
DAV:  10    -0.105501519672E+04    0.10909E-03   -0.28106E-03  9848   0.227E-01    0.186E-01
DAV:  11    -0.105501484848E+04    0.34823E-03   -0.83284E-04  8816   0.120E-01    0.319E-01
DAV:  12    -0.105501471770E+04    0.13078E-03   -0.52625E-04  9024   0.833E-02    0.847E-02
DAV:  13    -0.105501468966E+04    0.28041E-04   -0.24073E-04  7920   0.661E-02    0.537E-02
DAV:  14    -0.105501469230E+04   -0.26346E-05   -0.60536E-05  4984   0.376E-02
   1 F= -.10550147E+04 E0= -.10550147E+04  d E =-.868830E-29
```

Its density was then held while many empty bands were found on other meshes. ε₂ is the sum of the squared dipoles of all the vertical transitions at each energy, integrated by tetrahedra, and ε₁ follows from it by the Kramers–Kronig relation. This treats electrons and holes as independent, so it has no excitons, no local fields and no transitions that need a phonon. These are the optical run's main settings.

```
ENCUT = 600
NBANDS = 686
ISMEAR = -5
SIGMA = 0.03
METAGGA = R2SCAN
LUSE_VDW = True
BPARAM = 11.95
CPARAM = 0.0093
ICHARG = 11
LOPTICS = True
OMEGAMAX = 120
NEDOS = 12001
CSHIFT = 1e-06
```

#### Convergence

On the 2×2×2 mesh VASP's real part begins with the static tensor:

```
  frequency dependent      REAL DIELECTRIC FUNCTION (independent particle, no local field effects) density-density
     E(ev)        X           Y           Z          XY          YZ          ZX
    0.000000    3.196569    3.169880    3.224466    0.018627    0.004840   -0.026082
```

On the 3×2×3 mesh VASP's real part begins with the static tensor:

```
  frequency dependent      REAL DIELECTRIC FUNCTION (independent particle, no local field effects) density-density
     E(ev)        X           Y           Z          XY          YZ          ZX
    0.000000    3.210837    3.182458    3.238735    0.017641    0.005294   -0.029215
```

| Mesh | Distinct points | Bands | Complete to (eV) | Least direct gap (eV) | ε₁(0) along x | Along y | Along z | Mean |
| --- | --- | --- | --- | --- | --- | --- | --- | --- |
| 2×2×2 | 8 | 688 | 22.77 | 3.280 | 3.197 | 3.170 | 3.224 | 3.197 |
| 3×2×3 | 10 | 688 | 22.78 | 3.279 | 3.211 | 3.183 | 3.239 | 3.211 |

A run is complete up to its top band's lowest level, measured from the valence top. VASP rounds the number of bands up to suit its processors, so two meshes can have unlike numbers. The finer mesh is the one used from here on. As a check, the static limit was also summed directly from the dipoles at the mesh's points, as ε = 1 + (8π e²/V) Σ w r²/ΔE, where r² is the squared dipole as a mean over x, y and z, with e² = 14.400 eV Å, V = 1558.86 Å³ and w each point's weight with its spins. That gives 3.195, against 3.211 from VASP. Up to 20 eV, where both runs are complete, this sum is 3.056 on the coarser mesh and 3.056 on the finer. The table shows how this sum and the oscillator strengths build up with the transitions' energy.

| Up to (eV) | ε₁(0) so far | Electrons' worth of strength |
| --- | --- | --- |
| 4 | 1.066 | 0.96 |
| 5 | 1.275 | 5.95 |
| 6 | 1.540 | 15.11 |
| 7 | 1.824 | 28.75 |
| 8 | 2.049 | 42.83 |
| 9 | 2.191 | 54.44 |
| 10 | 2.317 | 67.31 |
| 11 | 2.435 | 81.91 |
| 12 | 2.536 | 97.10 |
| 14 | 2.713 | 131.05 |
| 16 | 2.868 | 170.20 |
| 18 | 2.975 | 205.02 |
| 20 | 3.056 | 237.83 |
| 22 | 3.113 | 266.20 |
| 24 | 3.155 | 291.17 |
| 26 | 3.174 | 303.94 |
| 28 | 3.182 | 310.97 |
| 30 | 3.188 | 316.62 |
| all | 3.195 | 328.81 |

A complete set of bands would give about the cell's 522 electrons, so 193 are missing, all in transitions above 22.78 eV. One electron's strength at the energy ΔE adds (4π e² ħ²/mV)/ΔE² = 0.88 eV²/ΔE² to the static permittivity. So the permittivity here is too low, by at most 193 × 0.88/22.78² = 0.33, and by less as far as those transitions lie higher.

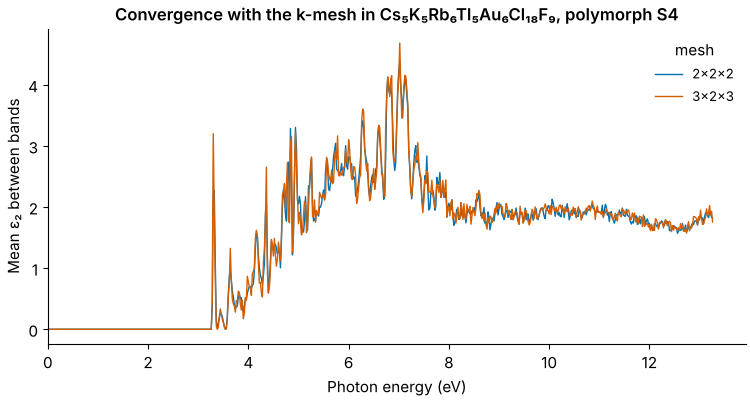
The mean ε₂ of transitions between bands on each k-mesh, as calculated, with no shift and no further smoothing.

#### The gap

The band edges were sought on the finer mesh and in a further run at the held density, at Γ and at the band edges' own points. These are VASP's levels in eV round the gap, where the edges and the least direct gap lie.

```
 k-point     2 :       0.0000    0.0000    0.5000
  band No.  band energies     occupation
    260       0.2423      2.00000
    261       0.4790      2.00000
    262       3.7864      0.00000
    263       4.0818      0.00000
 k-point     3 :       0.5000    0.5000    0.5000
  band No.  band energies     occupation
    260       0.3231      2.00000
    261       0.3803      2.00000
    262       3.6882      0.00000
    263       3.9623      0.00000
 k-point     1 :       0.3333    0.0000    0.3333
  band No.  band energies     occupation
    260       0.2627      2.00000
    261       0.4438      2.00000
    262       3.7224      0.00000
    263       4.0187      0.00000
```

So r²SCAN+rVV10 has the valence top at (0, 0, 0.5) and the conduction bottom at (0.5, 0.5, 0.5), and its gap is 3.6882 − 0.4790 = 3.209 eV. The least direct gap is 3.279 eV, at (0.333, 0, 0.333).

A semilocal functional tends to make gaps too narrow, so the levels were calculated again in the hybrid HSE06. A gap needs fewer k-points than a spectrum does. It was run at 500 eV on a 2×1×2 mesh, with the band edges' own points added at no weight where the mesh lacks them. r²SCAN was run first with the same settings and no rVV10, to give the starting orbitals and a gap to compare with.

```
 k-point     3 :       0.0000    0.0000    0.5000
  band No.  band energies     occupation
    260       0.2597      2.00000
    261       0.4944      2.00000
    262       3.8325      0.00000
    263       4.1369      0.00000
 k-point     5 :       0.5000    0.5000    0.5000
  band No.  band energies     occupation
    260       0.3389      2.00000
    261       0.3972      2.00000
    262       3.7368      0.00000
    263       4.0145      0.00000
 k-point     4 :       0.5000    0.0000    0.5000
  band No.  band energies     occupation
    260       0.2933      2.00000
    261       0.4459      2.00000
    262       3.7586      0.00000
    263       4.0374      0.00000
```

Its gap is 3.7368 − 0.4944 = 3.242 eV, and its least direct gap among these few points 3.313 eV. The hybrid then took these settings and cycles.

```
ENCUT = 500
NBANDS = 288
GGA = PE
LHFCALC = True
HFSCREEN = 0.20787
PRECFOCK = Fast
```

```
       N       E                     dE             d eps       ncg     rms          rms(c)
DAV:   1    -0.238209745804E+03   -0.23821E+03   -0.77804E+00  4080   0.148E+01    0.285E+01
DAV:   2    -0.238319910236E+03   -0.11016E+00   -0.79651E-01  5120   0.326E+00    0.257E+01
DAV:   3    -0.238317684045E+03    0.22262E-02   -0.80660E-02  5216   0.111E+00    0.211E+01
DAV:   4    -0.238312914532E+03    0.47695E-02   -0.21474E-02  3616   0.536E-01    0.161E+01
DAV:   5    -0.238311685972E+03    0.12286E-02   -0.11082E-02  2720   0.352E-01    0.123E+01
DAV:   6    -0.238311484132E+03    0.20184E-03   -0.58327E-03  2608   0.291E-01    0.935E+00
DAV:   7    -0.238311541580E+03   -0.57448E-04   -0.31682E-03  2352   0.252E-01
   1 F= -.23831154E+03 E0= -.23831154E+03  d E =-.181573E-20
```

These are its levels at every point that was run.

```
 k-point     1 :       0.0000    0.0000    0.0000
  band No.  band energies     occupation
    260      -0.0802      2.00000
    261       0.0896      2.00000
    262       4.0464      0.00000
    263       4.4601      0.00000
 k-point     2 :       0.5000    0.0000    0.0000
  band No.  band energies     occupation
    260      -0.0750      2.00000
    261       0.0583      2.00000
    262       3.9577      0.00000
    263       4.3467      0.00000
 k-point     3 :       0.0000    0.0000    0.5000
  band No.  band energies     occupation
    260      -0.1356      2.00000
    261       0.1412      2.00000
    262       4.0555      0.00000
    263       4.4351      0.00000
 k-point     4 :       0.5000    0.0000    0.5000
  band No.  band energies     occupation
    260      -0.0966      2.00000
    261       0.0868      2.00000
    262       3.9774      0.00000
    263       4.3439      0.00000
 k-point     5 :       0.5000    0.5000    0.5000
  band No.  band energies     occupation
    260      -0.0442      2.00000
    261       0.0316      2.00000
    262       3.9553      0.00000
    263       4.3149      0.00000
```

The valence top lies at (0, 0, 0.5) and the conduction bottom at (0.5, 0.5, 0.5), so the gap is 3.9553 − 0.1412 = 3.814 eV. Among these points the least direct gap is 3.891 eV, at (0.5, 0, 0.5). At the same settings the hybrid thus changes the gap by +0.572 eV. Those settings, with no rVV10, a lower cutoff and fewer points, take the gap from r²SCAN+rVV10's 3.209 to 3.242 eV, which no error bar here covers. Against the gap of the spectrum's own bands, HSE06's lies 3.8141 − 3.2092 = 0.6049 eV higher. Moving all their empty levels up by that puts their least direct gap at 3.279 + 0.605 = 3.88 eV.

For an error bar both were run again on a 1×1×1 mesh. First r²SCAN, then HSE06:

```
 k-point     2 :       0.0000    0.0000    0.5000
  band No.  band energies     occupation
    260       0.2596      2.00000
    261       0.4930      2.00000
    262       3.8316      0.00000
    263       4.1357      0.00000
 k-point     3 :       0.5000    0.5000    0.5000
  band No.  band energies     occupation
    260       0.3387      2.00000
    261       0.3956      2.00000
    262       3.7355      0.00000
    263       4.0140      0.00000
```

```
 k-point     2 :       0.0000    0.0000    0.5000
  band No.  band energies     occupation
    260      -0.1352      2.00000
    261       0.1410      2.00000
    262       4.0543      0.00000
    263       4.4343      0.00000
 k-point     3 :       0.5000    0.5000    0.5000
  band No.  band energies     occupation
    260      -0.0434      2.00000
    261       0.0319      2.00000
    262       3.9513      0.00000
    263       4.3114      0.00000
```

Here the gaps are 3.7355 − 0.4930 = 3.243 eV and 3.9513 − 0.1410 = 3.810 eV, so the hybrid's change is +0.568 eV. HSE06's gaps on the two meshes differ by |3.8141 − 3.8103| = 0.0038 eV.

Heavy atoms' orbitals make up part of the band edges, so r²SCAN was also run with spinors and spin–orbit coupling, self-consistently on a 1×1×1 mesh with the band edges' own points added. These are the edges without the coupling, and then with it, where each level holds one electron.

```
 k-point     2 :       0.0000    0.0000    0.5000
  band No.  band energies     occupation
    260       0.0667      2.00000
    261       0.3001      2.00000
    262       3.6388      0.00000
    263       3.9428      0.00000
 k-point     3 :       0.5000    0.5000    0.5000
  band No.  band energies     occupation
    260       0.1458      2.00000
    261       0.2028      2.00000
    262       3.5427      0.00000
    263       3.8210      0.00000
```

```
 k-point     2 :       0.0000    0.0000    0.5000
  band No.  band energies     occupation
    519       0.1543      1.00000
    520       0.1543      1.00000
    521       0.3631      1.00000
    522       0.3631      1.00000
    523       3.5374      0.00000
    524       3.5374      0.00000
    525       3.8753      0.00000
    526       3.8753      0.00000
 k-point     3 :       0.5000    0.5000    0.5000
  band No.  band energies     occupation
    519       0.2276      1.00000
    520       0.2276      1.00000
    521       0.2742      1.00000
    522       0.2742      1.00000
    523       3.4527      0.00000
    524       3.4527      0.00000
    525       3.7668      0.00000
    526       3.7668      0.00000
```

The gap goes from 3.5427 − 0.3001 = 3.243 eV to 3.4527 − 0.3631 = 3.090 eV, a change of -0.153 eV. Added to HSE06's gap, that gives 3.66 eV. The spectrum below leaves the coupling out.

#### Which transitions are allowed

A transition's oscillator strength along an axis is f = ΔE |r|² / (ħ²/2m), with r the dipole between its two states, read from VASP's file WAVEDER. It is added up over degenerate levels, for one spin. ħ²/2m is 3.810 eV Å². Here and below, physical constants are CODATA's. V1 is the highest filled band and C1 the lowest empty one. Here a transition counts as allowed if f reaches 0.05 along some axis, as forbidden if it stays under 0.001, and as weak in between. These are the lowest at the points of the further run, among those from at most the 11 highest filled bands to at most the 7 lowest empty ones, with r²SCAN+rVV10's own energies.

At (0.333, 0, 0.333):

| ΔE (eV) | From | To | r² along x, y, z (Å²) | f along x | f along y | f along z | Kind |
| --- | --- | --- | --- | --- | --- | --- | --- |
| 3.279 | V1 (Tl s 35%, Au d 25%, F p 20% and Cl p 12%) | C1 (Tl p 34%, Au d 24% and Cl p 17%) | 0.4148, 0.0107, 0.0341 | 0.3569 | 0.0092 | 0.0294 | allowed |
| 3.460 | V2 (Au d 35%, Tl s 26%, Cl p 19% and F p 11%) | C1 (Tl p 34%, Au d 24% and Cl p 17%) | 0.0412, 0.0213, 0.0324 | 0.0375 | 0.0193 | 0.0294 | weak |
| 3.575 | V1 (Tl s 35%, Au d 25%, F p 20% and Cl p 12%) | C2 (Au d 27%, Cl p 20%, Tl p 20% and Au s 12%) | 0.0034, 0.0755, 0.0846 | 0.0032 | 0.0708 | 0.0794 | allowed |
| 3.644 | V3 (Tl s 33%, F p 22%, Cl p 19% and Au d 19%) | C1 (Tl p 34%, Au d 24% and Cl p 17%) | 0.1728, 0.0086, 0.1454 | 0.1653 | 0.0082 | 0.1391 | allowed |
| 3.756 | V2 (Au d 35%, Tl s 26%, Cl p 19% and F p 11%) | C2 (Au d 27%, Cl p 20%, Tl p 20% and Au s 12%) | 0.0368, 0.0462, 0.0163 | 0.0362 | 0.0456 | 0.0161 | weak |
| 3.783 | V4 (Au d 38%, Cl p 29%, Tl s 13% and F p 12%) | C1 (Tl p 34%, Au d 24% and Cl p 17%) | 0.0167, 0.0314, 0.0048 | 0.0166 | 0.0312 | 0.0048 | weak |
| 3.797 | V1 (Tl s 35%, Au d 25%, F p 20% and Cl p 12%) | C3 (Au d 27%, Cl p 22%, Au s 17% and Tl p 13%) | 0.0033, 0.0318, 0.0044 | 0.0033 | 0.0317 | 0.0044 | weak |
| 3.831 | V5 (Cl p 31%, Au d 21%, Tl s 21% and F p 20%) | C1 (Tl p 34%, Au d 24% and Cl p 17%) | 0.0558, 0.0152, 0.0232 | 0.0561 | 0.0153 | 0.0233 | allowed |
| 3.883 | V6 (Au d 46% and Cl p 32%) | C1 (Tl p 34%, Au d 24% and Cl p 17%) | 0.0198, 0.0357, 0.0203 | 0.0202 | 0.0364 | 0.0207 | weak |
| 3.941 | V3 (Tl s 33%, F p 22%, Cl p 19% and Au d 19%) | C2 (Au d 27%, Cl p 20%, Tl p 20% and Au s 12%) | 0.0366, 0.0105, 0.0104 | 0.0379 | 0.0109 | 0.0107 | weak |
| 3.948 | V7 (Au d 52% and Cl p 38%) | C1 (Tl p 34%, Au d 24% and Cl p 17%) | 0.0047, 0.0193, 0.0001 | 0.0048 | 0.0200 | 0.0001 | weak |
| 3.953 | V1 (Tl s 35%, Au d 25%, F p 20% and Cl p 12%) | C4 (Au d 25%, Cl p 22%, Au s 19% and Tl p 10%) | 0.0014, 0.0264, 0.0263 | 0.0014 | 0.0274 | 0.0273 | weak |

At (0, 0, 0.5):

| ΔE (eV) | From | To | r² along x, y, z (Å²) | f along x | f along y | f along z | Kind |
| --- | --- | --- | --- | --- | --- | --- | --- |
| 3.307 | V1 (Tl s 35%, Au d 25%, F p 20% and Cl p 12%) | C1 (Tl p 35%, Au d 22% and Cl p 18%) | 0.4669, 0.0122, 0.0893 | 0.4053 | 0.0106 | 0.0775 | allowed |
| 3.544 | V2 (Au d 35%, Tl s 25%, Cl p 20% and F p 10%) | C1 (Tl p 35%, Au d 22% and Cl p 18%) | 0.0027, 0.0201, 0.0028 | 0.0025 | 0.0187 | 0.0027 | weak |
| 3.603 | V1 (Tl s 35%, Au d 25%, F p 20% and Cl p 12%) | C2 (Au d 25%, Cl p 20%, Tl p 20% and Au s 13%) | 0.0081, 0.0885, 0.0116 | 0.0077 | 0.0837 | 0.0109 | allowed |
| 3.744 | V3 (Tl s 33%, F p 20%, Cl p 20% and Au d 20%) | C1 (Tl p 35%, Au d 22% and Cl p 18%) | 0.0852, 0.0037, 0.1202 | 0.0837 | 0.0036 | 0.1181 | allowed |
| 3.779 | V1 (Tl s 35%, Au d 25%, F p 20% and Cl p 12%) | C3 (Au d 28%, Cl p 24%, Au s 16% and Tl p 11%) | 0.0210, 0.0128, 0.0240 | 0.0208 | 0.0127 | 0.0238 | weak |
| 3.840 | V2 (Au d 35%, Tl s 25%, Cl p 20% and F p 10%) | C2 (Au d 25%, Cl p 20%, Tl p 20% and Au s 13%) | 0.0257, 0.1335, 0.0054 | 0.0259 | 0.1346 | 0.0055 | allowed |
| 3.876 | V4 (Au d 36%, Cl p 25%, F p 15% and Tl s 14%) | C1 (Tl p 35%, Au d 22% and Cl p 18%) | 0.0028, 0.0106, 0.0033 | 0.0029 | 0.0107 | 0.0033 | weak |
| 3.885 | V1 (Tl s 35%, Au d 25%, F p 20% and Cl p 12%) | C4 (Au d 26%, Cl p 22% and Au s 18%) | 0.0027, 0.0224, 0.1070 | 0.0027 | 0.0228 | 0.1091 | allowed |
| 3.917 | V5 (Au d 45%, Cl p 32% and Tl s 11%) | C1 (Tl p 35%, Au d 22% and Cl p 18%) | 0.0671, 0.0884, 0.0145 | 0.0690 | 0.0909 | 0.0149 | allowed |
| 3.951 | V6 (Cl p 31%, Au d 25%, Tl s 21% and F p 17%) | C1 (Tl p 35%, Au d 22% and Cl p 18%) | 0.0020, 0.0018, 0.0181 | 0.0021 | 0.0019 | 0.0187 | weak |
| 4.003 | V1 (Tl s 35%, Au d 25%, F p 20% and Cl p 12%) | C5 (Au d 22%, Cl p 21%, Au s 19% and Tl p 15%) | 0.0003, 0.1539, 0.1011 | 0.0003 | 0.1617 | 0.1062 | allowed |
| 4.013 | V7 (Au d 51% and Cl p 37%) | C1 (Tl p 35%, Au d 22% and Cl p 18%) | 0.0076, 0.0114, 0.0004 | 0.0080 | 0.0120 | 0.0004 | weak |

At (0.5, 0.5, 0.5):

| ΔE (eV) | From | To | r² along x, y, z (Å²) | f along x | f along y | f along z | Kind |
| --- | --- | --- | --- | --- | --- | --- | --- |
| 3.308 | V1 (Tl s 35%, Au d 26% and F p 21%) | C1 (Tl p 34%, Au d 24% and Cl p 16%) | 0.4100, 0.0000, 0.0567 | 0.3560 | 0.0000 | 0.0492 | allowed |
| 3.365 | V2 (Au d 34%, Tl s 26% and Cl p 21%) | C1 (Tl p 34%, Au d 24% and Cl p 16%) | 0.1421, 0.0217, 0.0922 | 0.1255 | 0.0192 | 0.0814 | allowed |
| 3.582 | V1 (Tl s 35%, Au d 26% and F p 21%) | C2 (Au d 28%, Cl p 20%, Tl p 19% and Au s 11%) | 0.0027, 0.0945, 0.0627 | 0.0026 | 0.0889 | 0.0589 | allowed |
| 3.602 | V3 (Tl s 36%, F p 22%, Cl p 20% and Au d 16%) | C1 (Tl p 34%, Au d 24% and Cl p 16%) | 0.1137, 0.0066, 0.0961 | 0.1075 | 0.0063 | 0.0909 | allowed |
| 3.639 | V2 (Au d 34%, Tl s 26% and Cl p 21%) | C2 (Au d 28%, Cl p 20%, Tl p 19% and Au s 11%) | 0.0251, 0.0093, 0.0389 | 0.0240 | 0.0089 | 0.0372 | weak |
| 3.737 | V4 (Au d 37%, Cl p 28%, F p 14% and Tl s 13%) | C1 (Tl p 34%, Au d 24% and Cl p 16%) | 0.0750, 0.0011, 0.0007 | 0.0736 | 0.0010 | 0.0007 | allowed |
| 3.765 | V5 (Cl p 31%, Au d 30%, Tl s 17% and F p 14%) | C1 (Tl p 34%, Au d 24% and Cl p 16%) | 0.0018, 0.0313, 0.0299 | 0.0018 | 0.0309 | 0.0295 | weak |
| 3.852 | V6 (Au d 47% and Cl p 33%) | C1 (Tl p 34%, Au d 24% and Cl p 16%) | 0.0066, 0.0200, 0.0024 | 0.0066 | 0.0202 | 0.0024 | weak |
| 3.870 | V1 (Tl s 35%, Au d 26% and F p 21%) | C3 (Au d 27%, Cl p 23% and Au s 17%) | 0.0040, 0.0011, 0.0128 | 0.0040 | 0.0011 | 0.0130 | weak |
| 3.876 | V3 (Tl s 36%, F p 22%, Cl p 20% and Au d 16%) | C2 (Au d 28%, Cl p 20%, Tl p 19% and Au s 11%) | 0.0425, 0.0102, 0.0049 | 0.0432 | 0.0103 | 0.0050 | weak |
| 3.913 | V7 (Au d 44%, Cl p 36% and Tl s 10%) | C1 (Tl p 34%, Au d 24% and Cl p 16%) | 0.0056, 0.0160, 0.0042 | 0.0058 | 0.0164 | 0.0043 | weak |
| 3.927 | V2 (Au d 34%, Tl s 26% and Cl p 21%) | C3 (Au d 27%, Cl p 23% and Au s 17%) | 0.0005, 0.0106, 0.0183 | 0.0005 | 0.0109 | 0.0189 | weak |

At Γ:

| ΔE (eV) | From | To | r² along x, y, z (Å²) | f along x | f along y | f along z | Kind |
| --- | --- | --- | --- | --- | --- | --- | --- |
| 3.338 | V1 (Tl s 35%, Au d 27% and F p 21%) | C1 (Tl p 32%, Au d 24% and Cl p 18%) | 0.3819, 0.0601, 0.1162 | 0.3346 | 0.0527 | 0.1018 | allowed |
| 3.484 | V2 (Au d 33%, Tl s 27%, Cl p 21% and F p 10%) | C1 (Tl p 32%, Au d 24% and Cl p 18%) | 0.0016, 0.0078, 0.0250 | 0.0014 | 0.0072 | 0.0228 | weak |
| 3.676 | V1 (Tl s 35%, Au d 27% and F p 21%) | C2 (Au d 23%, Tl p 22%, Cl p 20% and Au s 14%) | 0.0312, 0.0056, 0.1379 | 0.0301 | 0.0054 | 0.1331 | allowed |
| 3.708 | V3 (Tl s 33%, Cl p 22%, F p 21% and Au d 18%) | C1 (Tl p 32%, Au d 24% and Cl p 18%) | 0.0787, 0.0019, 0.0812 | 0.0766 | 0.0019 | 0.0790 | allowed |
| 3.799 | V1 (Tl s 35%, Au d 27% and F p 21%) | C3 (Au d 26%, Cl p 21%, Au s 18% and Tl p 12%) | 0.0289, 0.0809, 0.0116 | 0.0288 | 0.0807 | 0.0115 | allowed |
| 3.814 | V4 (Au d 41%, Cl p 32% and Tl s 10%) | C1 (Tl p 32%, Au d 24% and Cl p 18%) | 0.0057, 0.0067, 0.0015 | 0.0057 | 0.0067 | 0.0015 | weak |
| 3.822 | V2 (Au d 33%, Tl s 27%, Cl p 21% and F p 10%) | C2 (Au d 23%, Tl p 22%, Cl p 20% and Au s 14%) | 0.0074, 0.0675, 0.0002 | 0.0074 | 0.0677 | 0.0002 | allowed |
| 3.855 | V5 (Au d 33%, Cl p 28%, Tl s 17% and F p 15%) | C1 (Tl p 32%, Au d 24% and Cl p 18%) | 0.0094, 0.0168, 0.0186 | 0.0095 | 0.0170 | 0.0188 | weak |
| 3.945 | V2 (Au d 33%, Tl s 27%, Cl p 21% and F p 10%) | C3 (Au d 26%, Cl p 21%, Au s 18% and Tl p 12%) | 0.0000, 0.0022, 0.0000 | 0.0000 | 0.0023 | 0.0000 | weak |
| 3.966 | V6 (Au d 40%, Cl p 32%, Tl s 13% and F p 10%) | C1 (Tl p 32%, Au d 24% and Cl p 18%) | 0.0274, 0.0364, 0.0146 | 0.0285 | 0.0379 | 0.0152 | weak |
| 3.993 | V1 (Tl s 35%, Au d 27% and F p 21%) | C4 (Au d 25%, Cl p 22% and Au s 18%) | 0.0001, 0.0636, 0.0003 | 0.0001 | 0.0666 | 0.0003 | allowed |
| 3.995 | V7 (Au d 51% and Cl p 37%) | C1 (Tl p 32%, Au d 24% and Cl p 18%) | 0.0077, 0.0049, 0.0045 | 0.0081 | 0.0052 | 0.0047 | weak |

The lowest transition, at (0.333, 0, 0.333), goes from Tl s 35%, Au d 25%, F p 20% and Cl p 12% to Tl p 34%, Au d 24% and Cl p 17%. It is allowed, with f = 0.357 along x.

#### The spectrum

These are rows of VASP's imaginary part, every 0.1 eV and then every 0.5, on the 3×2×3 mesh, from just under the gap, before any shift.

```
  frequency dependent IMAGINARY DIELECTRIC FUNCTION (independent particle, no local field effects) density-density
     E(ev)      X         Y         Z        XY        YZ        ZX
    3.000000    0.000000    0.000000    0.000000    0.000000    0.000000    0.000000
    3.100000    0.000000    0.000000    0.000000    0.000000    0.000000    0.000000
    3.200000    0.000000    0.000000    0.000000    0.000000    0.000000    0.000000
    3.300000   11.059234    0.491381    1.593092   -2.062808    0.701782   -3.877292
    3.400000    0.000000    0.000000    0.000000    0.000000    0.000000    0.000000
    3.500000    0.190979    0.058785    0.101042   -0.020108    0.031270   -0.100100
    3.600000    0.126155    0.639441    0.887060    0.112903    0.651071    0.077636
    3.700000    0.624976    0.042903    0.566389   -0.091477    0.088211   -0.586019
    3.800000    0.698141    0.823544    0.538210   -0.133220    0.219566   -0.261421
    3.900000    0.130811    0.217590    0.144590   -0.136895    0.148440   -0.082585
    4.000000    0.631334    0.720915    0.726357   -0.231902   -0.015800   -0.024538
    4.100000    1.256316    1.123458    0.763216    0.056184    0.198631   -0.366431
    4.200000    1.230714    1.068655    0.831294   -0.191315    0.010653   -0.287734
    4.300000    0.738099    1.097532    1.692799   -0.324172   -0.382423    0.464198
    4.400000    0.621847    0.668861    0.613271    0.115370    0.155224    0.017753
    4.500000    0.814905    1.316130    1.231632   -0.081959    0.252110   -0.007090
    4.600000    1.977686    1.064595    1.416972    0.321618    0.027234    0.487522
    4.700000    1.438106    3.180572    1.993403   -0.226587    1.270427    0.190649
    4.800000    1.590499    1.441692    1.029085    0.146195    0.078697   -0.042169
    4.900000    1.164215    2.419779    1.572616   -0.550720   -0.375780   -0.030922
    5.000000    1.656628    1.624379    1.608435   -0.249248   -0.536340    0.415708
    5.100000    1.692776    1.939591    1.634542    0.266079   -0.100596   -0.219506
    5.200000    1.715247    2.267967    1.754051    0.199789    0.120588   -0.176669
    5.300000    1.605795    2.366515    1.374652    0.369877   -0.106966    0.013981
    5.400000    1.766641    1.565349    2.443567    0.005808   -0.042011    0.224525
    5.500000    2.206577    2.236128    2.279054   -0.160427   -0.243837    0.150238
    5.600000    2.604978    2.280140    2.224374    0.285761    0.106543    0.101826
    5.700000    2.399782    2.626884    1.850375    0.326956   -0.061589   -0.138263
    5.800000    2.523114    2.753849    1.936013    0.560206    0.059775   -0.168415
    5.900000    2.958379    2.921887    2.215005    0.329572   -0.149165    0.125987
    6.000000    3.547891    3.233189    3.198445    0.102993   -0.167087   -0.431560
    6.100000    2.622839    2.839261    2.575729    0.250284   -0.057767   -0.483229
    6.200000    2.137262    2.394079    2.123588    0.090573    0.077625   -0.208651
    6.300000    3.509613    2.921767    4.964298    0.215601   -0.280897    0.660631
    6.400000    2.206852    2.233349    2.667704    0.105236   -0.209755    0.064844
    6.500000    2.703043    2.340450    3.208981    0.286421    0.296144    0.508020
    6.600000    3.022080    2.788003    4.138299    0.773163   -0.758423    0.327971
    6.700000    2.472964    1.914206    2.267891    0.027965   -0.179083    0.171853
    6.800000    5.824067    2.610606    3.875956    0.908799    0.607539    0.014641
    6.900000    2.767268    2.267916    2.999355   -0.133873    0.116567   -0.464928
    7.000000    3.858869    3.772867    4.241179    1.160951   -0.611947   -0.451923
    7.100000    2.896810    4.401972    4.720903    0.493532    0.001707   -0.314176
    7.200000    2.225211    3.155768    3.102263   -0.280543    0.220873    0.324128
    7.300000    3.167606    2.237345    2.612790    0.532117   -0.125766    0.741831
    7.400000    2.157614    2.425095    3.251477   -0.143197   -0.068452    0.514955
    7.500000    1.882218    1.793693    2.332019   -0.203870   -0.268536    0.048101
    7.600000    2.204609    1.842228    2.715793   -0.158033   -0.309864    0.017868
    7.700000    1.812333    1.899424    2.640533   -0.061209   -0.159488    0.082155
    7.800000    2.110375    1.985101    2.459231   -0.181131   -0.204180   -0.338071
    7.900000    2.126003    1.931733    2.505719   -0.264712   -0.182950   -0.190833
    8.000000    1.872811    1.999104    2.273756   -0.100330   -0.186281   -0.036435
    8.100000    2.068683    1.752983    2.061301   -0.004162   -0.293227   -0.142589
    8.200000    1.958744    1.503536    2.026361   -0.125999   -0.167371   -0.011142
    8.300000    2.028971    2.118190    2.227040    0.004781   -0.117148   -0.020499
    8.400000    2.036043    1.869385    2.048797    0.010610   -0.171205   -0.051130
    8.500000    2.064767    1.762447    2.070049   -0.262910   -0.083698   -0.135464
    8.600000    1.838737    2.855022    2.261380   -0.177272    0.475064   -0.067435
    8.700000    1.749263    1.617437    1.835634    0.058010   -0.023239   -0.079703
    8.800000    1.588755    1.597395    1.853546   -0.170526    0.057169   -0.115240
    8.900000    1.756860    1.883266    2.089630   -0.001402   -0.080811   -0.076237
    9.000000    2.021922    2.087433    2.268434    0.064506   -0.115264   -0.124169
    9.100000    1.812427    1.882388    1.974429    0.009527   -0.103813    0.046785
    9.200000    1.785918    2.136545    2.021963    0.201821    0.043609   -0.051481
    9.300000    1.743169    2.036636    1.833964   -0.107682    0.059509    0.006915
    9.400000    1.528156    1.678525    1.625760   -0.099386   -0.026042    0.092709
    9.500000    1.667980    1.932689    1.800111   -0.019357   -0.065248    0.024018
    9.600000    1.544880    1.808982    1.731830   -0.034415    0.062367   -0.098060
    9.700000    1.687616    1.803624    1.868234   -0.011851    0.090226    0.016645
    9.800000    1.928225    1.705740    1.985345    0.102956   -0.013140    0.192845
    9.900000    2.038033    1.981923    1.916060    0.063609   -0.060132    0.055273
   10.000000    1.681981    1.960320    1.878269   -0.013263    0.015571   -0.014055
   10.100000    1.858653    2.075346    2.056016    0.115348   -0.033339   -0.097990
   10.200000    1.877181    2.353406    1.905742    0.057451    0.063161   -0.151868
   10.300000    1.952422    1.787222    1.828684    0.060976    0.103980    0.017689
   10.400000    1.822353    1.954377    1.932180    0.083751    0.039327   -0.097875
   10.500000    1.791784    2.073924    1.969443    0.143540    0.070905   -0.082495
   10.600000    1.931579    2.054276    1.993648   -0.020342    0.225149    0.022672
   10.700000    1.909289    1.897938    1.858231    0.045839    0.027831    0.072003
   10.800000    2.176088    2.058792    1.978447    0.212648    0.109666    0.018832
   10.900000    2.103019    1.903699    2.065619    0.071212    0.083119   -0.045910
   11.000000    1.913371    1.937031    1.884976    0.099269    0.120735    0.012879
   11.100000    1.959896    1.825177    2.016192    0.008095    0.031124   -0.008254
   11.200000    2.032649    1.924369    1.952154    0.066771   -0.013630   -0.105792
   11.300000    2.012500    1.776658    1.787096    0.034508    0.100658    0.048982
   11.400000    1.940254    1.935617    1.775130    0.057390   -0.038510    0.002597
   11.500000    2.111935    1.994013    1.747414    0.128884    0.103158   -0.035030
   11.600000    1.929293    1.798719    1.856376    0.149653    0.106749   -0.028620
   11.700000    2.023899    1.912131    1.722700    0.008142    0.077003   -0.085563
   11.800000    2.005479    2.008504    1.733478    0.122783    0.046698   -0.062018
   11.900000    1.629098    1.665282    1.610694    0.049399   -0.022832    0.027162
   12.000000    1.781420    1.836919    1.651111    0.015461    0.046567   -0.045541
   12.100000    1.556516    1.615389    1.540060   -0.023450    0.051426   -0.015518
   12.200000    1.847740    1.785904    1.758725    0.063181   -0.017400    0.054874
   12.300000    1.717841    1.846946    1.726886    0.020368   -0.071967    0.086339
   12.400000    1.862616    1.716961    1.704780    0.030184   -0.020554   -0.039184
   12.500000    1.693345    1.566288    1.708798    0.047394    0.037220    0.077757
   12.600000    1.651562    1.441871    1.636159   -0.049403   -0.019577   -0.034947
   12.700000    1.746025    1.554882    1.561874   -0.093526   -0.017295   -0.042663
   12.800000    1.527211    1.536919    1.569782   -0.134918   -0.111729   -0.018588
   12.900000    1.856970    1.876021    1.750927   -0.276306   -0.244828    0.130873
   13.000000    1.746151    1.674785    1.732455   -0.075115   -0.069976    0.028209
   13.100000    1.726048    1.770057    1.854934   -0.032031   -0.092204   -0.004475
   13.200000    2.035081    2.189287    2.133579   -0.152505   -0.013054   -0.003450
   13.500000    2.076493    2.104838    2.026672   -0.113426   -0.021907   -0.069943
   14.000000    2.157221    2.089514    1.913397   -0.114533    0.076699    0.084929
   14.500000    1.964699    1.885982    1.871471    0.029205    0.026196   -0.014996
   15.000000    2.055691    2.024979    1.715633    0.155198    0.018931   -0.021178
   15.500000    1.633315    1.632270    1.636476    0.034857    0.012485    0.032508
   16.000000    1.621726    1.682531    1.466012    0.060265   -0.054351    0.013907
   16.500000    1.475817    1.316158    1.343423    0.026650    0.022766   -0.072794
   17.000000    1.342179    1.309691    1.502518    0.036667   -0.040472   -0.067150
   17.500000    1.368659    1.266218    1.511295   -0.045167    0.071270    0.002624
   18.000000    1.172516    1.148045    1.195927   -0.062587   -0.052360    0.017411
   18.500000    1.327845    1.361436    1.355068    0.009297   -0.070469    0.012618
   19.000000    1.175801    1.341311    1.109274    0.033922    0.097762    0.040167
   19.500000    1.078170    1.102121    1.057547   -0.017254    0.049423    0.018197
   20.000000    1.203672    1.172448    1.004965   -0.027182    0.038431    0.012017
   20.500000    0.948874    0.947945    0.942346    0.009990    0.003935    0.024829
   21.000000    0.820109    0.892507    0.801720   -0.014219   -0.009784    0.006255
   21.500000    0.929556    0.898065    0.846261    0.046090   -0.010394   -0.006663
   22.000000    0.914383    0.883906    0.918978    0.039613   -0.003758   -0.003072
   22.500000    0.881962    0.826595    0.862819    0.007342   -0.021121   -0.046757
```

Every transition under 30 eV was moved up by the 0.605 eV that brings the gap to HSE06's, with its dipole kept, and ε₁ was found again. That takes the mean static permittivity from 3.21 to 3.06, with principal values from 3.02 to 3.10.

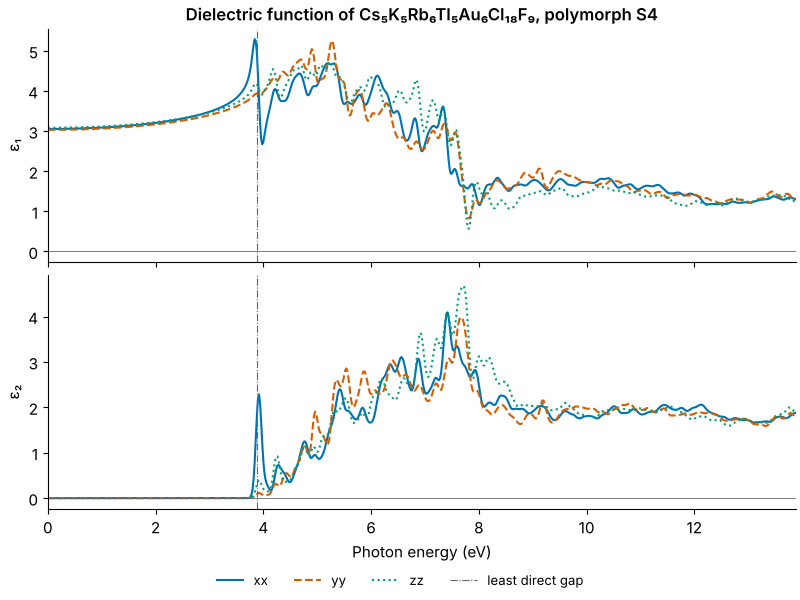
The real (top) and imaginary (bottom) diagonal parts of the dielectric tensor from independent transitions in r²SCAN+rVV10, moved up by 0.60 eV to HSE06's gap, smoothed by 0.05 eV.

The table gives the tensor that results, in the axes above, each value as a mean over 0.02 eV. The complex index is n + ik = √ε, the absorption coefficient is α = 4πk/λ, and the reflectance face on is |(√ε − 1)/(√ε + 1)|². In the table n, k and α are those of the mean of the tensor's diagonal, and R is the mean over its three principal polarisations.

| Energy (eV) | ε₁ xx | ε₁ yy | ε₁ zz | ε₁ xy | ε₁ xz | ε₁ yz | ε₂ xx | ε₂ yy | ε₂ zz | ε₂ xy | ε₂ xz | ε₂ yz | n | k | α (1/µm) | R (%) |
| --- | --- | --- | --- | --- | --- | --- | --- | --- | --- | --- | --- | --- | --- | --- | --- | --- |
| 0.0 | 3.05 | 3.03 | 3.08 | 0.02 | -0.02 | 0.00 | 0.00 | 0.00 | 0.00 | 0.00 | 0.00 | 0.00 | 1.748 | 0.000 | 0.00 | 7.4 |
| 0.5 | 3.06 | 3.04 | 3.09 | 0.02 | -0.02 | 0.00 | 0.00 | 0.00 | 0.00 | 0.00 | 0.00 | 0.00 | 1.750 | 0.000 | 0.00 | 7.4 |
| 1.0 | 3.09 | 3.06 | 3.12 | 0.02 | -0.03 | 0.00 | 0.00 | 0.00 | 0.00 | 0.00 | 0.00 | 0.00 | 1.758 | 0.000 | 0.00 | 7.5 |
| 1.5 | 3.13 | 3.10 | 3.16 | 0.02 | -0.03 | 0.01 | 0.00 | 0.00 | 0.00 | 0.00 | 0.00 | 0.00 | 1.770 | 0.000 | 0.00 | 7.7 |
| 2.0 | 3.20 | 3.17 | 3.22 | 0.01 | -0.03 | 0.01 | 0.00 | 0.00 | 0.00 | 0.00 | 0.00 | 0.00 | 1.789 | 0.000 | 0.00 | 8.0 |
| 2.5 | 3.31 | 3.26 | 3.32 | 0.01 | -0.04 | 0.01 | 0.00 | 0.00 | 0.00 | 0.00 | 0.00 | 0.00 | 1.816 | 0.000 | 0.00 | 8.4 |
| 2.9 | 3.44 | 3.37 | 3.43 | 0.00 | -0.06 | 0.02 | 0.00 | 0.00 | 0.00 | 0.00 | 0.00 | 0.00 | 1.847 | 0.000 | 0.00 | 8.9 |
| 3.0 | 3.48 | 3.40 | 3.46 | 0.00 | -0.07 | 0.02 | 0.00 | 0.00 | 0.00 | 0.00 | 0.00 | 0.00 | 1.857 | 0.000 | 0.00 | 9.0 |
| 3.1 | 3.53 | 3.43 | 3.50 | 0.00 | -0.07 | 0.03 | 0.00 | 0.00 | 0.00 | 0.00 | 0.00 | 0.00 | 1.867 | 0.000 | 0.00 | 9.2 |
| 3.2 | 3.58 | 3.47 | 3.54 | 0.00 | -0.08 | 0.03 | 0.00 | 0.00 | 0.00 | 0.00 | 0.00 | 0.00 | 1.879 | 0.000 | 0.00 | 9.3 |
| 3.3 | 3.65 | 3.51 | 3.59 | -0.01 | -0.10 | 0.04 | 0.00 | 0.00 | 0.00 | 0.00 | 0.00 | 0.00 | 1.893 | 0.000 | 0.00 | 9.5 |
| 3.4 | 3.72 | 3.56 | 3.64 | -0.02 | -0.11 | 0.04 | 0.00 | 0.00 | 0.00 | 0.00 | 0.00 | 0.00 | 1.908 | 0.000 | 0.00 | 9.8 |
| 3.5 | 3.82 | 3.61 | 3.70 | -0.03 | -0.14 | 0.05 | 0.00 | 0.00 | 0.00 | 0.00 | 0.00 | 0.00 | 1.927 | 0.000 | 0.00 | 10.0 |
| 3.6 | 3.96 | 3.68 | 3.78 | -0.05 | -0.17 | 0.06 | 0.00 | 0.00 | 0.00 | 0.00 | 0.00 | 0.00 | 1.951 | 0.000 | 0.00 | 10.4 |
| 3.7 | 4.19 | 3.75 | 3.87 | -0.08 | -0.25 | 0.08 | 0.00 | 0.00 | 0.00 | 0.00 | 0.00 | 0.00 | 1.984 | 0.000 | 0.00 | 10.9 |
| 3.8 | 4.71 | 3.85 | 4.03 | -0.17 | -0.43 | 0.13 | 0.00 | 0.00 | 0.00 | 0.00 | 0.00 | 0.00 | 2.049 | 0.000 | 0.00 | 11.8 |
| 3.9 | 6.44 | 4.03 | 4.46 | -0.51 | -1.15 | 0.30 | 6.36 | 0.29 | 0.96 | -1.21 | -2.30 | 0.43 | 2.298 | 0.552 | 21.80 | 17.7 |
| 4.0 | 2.96 | 4.00 | 4.03 | 0.24 | 0.24 | 0.05 | 0.03 | 0.01 | 0.02 | -0.01 | -0.02 | 0.01 | 1.914 | 0.005 | 0.20 | 9.8 |
| 4.1 | 3.33 | 4.09 | 4.10 | 0.14 | 0.21 | 0.07 | 0.21 | 0.06 | 0.11 | -0.02 | -0.11 | 0.04 | 1.960 | 0.032 | 1.34 | 10.5 |
| 4.2 | 4.26 | 4.51 | 5.04 | 0.09 | -0.25 | 0.38 | 0.10 | 0.51 | 0.72 | 0.09 | 0.06 | 0.53 | 2.148 | 0.104 | 4.41 | 13.4 |
| 4.3 | 3.60 | 4.30 | 3.61 | 0.03 | 0.32 | -0.18 | 0.65 | 0.06 | 0.60 | -0.08 | -0.59 | 0.10 | 1.962 | 0.111 | 4.85 | 11.0 |
| 4.4 | 3.69 | 4.56 | 4.25 | -0.05 | 0.27 | -0.01 | 0.65 | 0.71 | 0.39 | -0.11 | -0.22 | 0.16 | 2.046 | 0.143 | 6.36 | 12.0 |
| 4.5 | 4.01 | 4.32 | 4.27 | 0.04 | 0.26 | -0.18 | 0.19 | 0.33 | 0.22 | -0.19 | -0.12 | 0.21 | 2.050 | 0.060 | 2.73 | 11.9 |
| 4.6 | 4.32 | 4.65 | 4.41 | 0.10 | 0.25 | -0.06 | 0.75 | 0.80 | 0.85 | -0.28 | -0.05 | -0.05 | 2.121 | 0.189 | 8.80 | 13.2 |
| 4.7 | 4.44 | 4.89 | 4.83 | 0.23 | 0.20 | -0.11 | 1.17 | 0.97 | 0.68 | 0.09 | -0.35 | 0.18 | 2.183 | 0.215 | 10.23 | 14.3 |
| 4.8 | 3.61 | 4.08 | 3.89 | 0.04 | 0.60 | -0.18 | 1.44 | 1.21 | 0.94 | -0.16 | -0.30 | 0.00 | 1.988 | 0.301 | 14.64 | 12.0 |
| 4.9 | 4.28 | 5.50 | 5.01 | -0.27 | 0.67 | -0.10 | 0.70 | 0.89 | 1.27 | -0.18 | 0.34 | -0.17 | 2.231 | 0.214 | 10.62 | 14.8 |
| 5.0 | 3.90 | 3.28 | 4.34 | 0.74 | 0.14 | 0.34 | 0.62 | 0.85 | 0.56 | 0.03 | 0.02 | 0.12 | 1.967 | 0.172 | 8.71 | 10.8 |
| 5.1 | 4.46 | 4.31 | 4.55 | 0.40 | 0.38 | -0.11 | 0.87 | 1.48 | 1.38 | -0.14 | -0.03 | 0.32 | 2.128 | 0.292 | 15.11 | 13.8 |
| 5.2 | 4.89 | 4.66 | 4.57 | 0.26 | 0.36 | 0.07 | 1.73 | 1.02 | 1.32 | 0.32 | 0.46 | 0.02 | 2.192 | 0.309 | 16.31 | 14.8 |
| 5.3 | 4.58 | 5.82 | 4.36 | 0.08 | -0.26 | 0.08 | 1.63 | 2.88 | 2.20 | -0.14 | 0.36 | 1.14 | 2.271 | 0.492 | 26.44 | 17.1 |
| 5.4 | 3.91 | 4.06 | 4.03 | 0.50 | -0.02 | -0.41 | 2.28 | 2.21 | 1.59 | 0.05 | 0.49 | -0.01 | 2.059 | 0.492 | 26.94 | 14.2 |
| 5.5 | 3.38 | 5.14 | 4.33 | -0.67 | -0.31 | -1.44 | 1.17 | 1.98 | 1.45 | -0.39 | 0.01 | -0.18 | 2.101 | 0.365 | 20.33 | 13.4 |
| 5.6 | 3.51 | 3.03 | 3.49 | 0.53 | -0.75 | 0.16 | 1.82 | 1.93 | 1.74 | -0.28 | 0.47 | -0.52 | 1.892 | 0.484 | 27.45 | 12.8 |
| 5.7 | 3.63 | 4.32 | 4.27 | 0.40 | -0.15 | -0.13 | 1.76 | 1.95 | 1.68 | 0.19 | -0.18 | -0.15 | 2.064 | 0.435 | 25.16 | 13.8 |
| 5.8 | 4.21 | 4.36 | 4.44 | -0.19 | -0.33 | 0.27 | 1.77 | 2.27 | 1.73 | 0.17 | -0.18 | 0.16 | 2.130 | 0.451 | 26.53 | 14.8 |
| 5.9 | 3.48 | 3.44 | 3.83 | 0.73 | 0.27 | -0.33 | 1.64 | 2.49 | 1.42 | 0.19 | -0.04 | -0.01 | 1.951 | 0.474 | 28.33 | 12.8 |
| 6.0 | 3.86 | 3.58 | 4.60 | 0.24 | 0.00 | 0.02 | 1.74 | 1.63 | 2.27 | 0.04 | 0.28 | -0.04 | 2.055 | 0.458 | 27.85 | 13.8 |
| 6.1 | 4.52 | 3.18 | 4.09 | 0.20 | 0.00 | -0.25 | 2.13 | 2.31 | 2.21 | -0.08 | 0.08 | -0.17 | 2.055 | 0.540 | 33.36 | 14.7 |
| 6.2 | 4.10 | 3.46 | 3.49 | 0.61 | -0.38 | -0.15 | 2.72 | 2.30 | 2.76 | 0.23 | 0.17 | 0.19 | 2.023 | 0.640 | 40.21 | 15.3 |
| 6.3 | 4.13 | 3.87 | 3.58 | 0.30 | 0.03 | -0.22 | 2.58 | 2.61 | 2.03 | 0.30 | -0.23 | -0.01 | 2.050 | 0.586 | 37.44 | 15.0 |
| 6.4 | 3.14 | 2.87 | 3.56 | 0.05 | -0.17 | -0.33 | 2.77 | 3.10 | 2.15 | 0.64 | -0.10 | -0.06 | 1.917 | 0.698 | 45.26 | 14.9 |
| 6.5 | 3.70 | 2.68 | 4.11 | 0.02 | -0.23 | -0.08 | 2.87 | 2.88 | 2.14 | 0.29 | 0.13 | -0.16 | 1.983 | 0.663 | 43.70 | 15.4 |
| 6.6 | 2.80 | 3.15 | 3.94 | -0.05 | -0.14 | -0.33 | 3.28 | 2.80 | 2.94 | 0.21 | -0.45 | -0.23 | 1.970 | 0.762 | 50.99 | 16.2 |
| 6.7 | 2.78 | 2.72 | 3.96 | 0.11 | 0.07 | 0.04 | 2.63 | 2.72 | 2.48 | 0.16 | -0.35 | -0.04 | 1.903 | 0.685 | 46.55 | 14.6 |
| 6.8 | 3.64 | 2.86 | 4.01 | 0.18 | 0.39 | -0.19 | 2.24 | 2.33 | 2.23 | 0.12 | -0.12 | 0.07 | 1.959 | 0.578 | 39.86 | 13.9 |
| 6.9 | 2.20 | 2.59 | 3.76 | -0.15 | -0.04 | -0.19 | 3.42 | 2.76 | 4.55 | 0.28 | 0.46 | -0.27 | 1.926 | 0.929 | 64.94 | 18.1 |
| 7.0 | 2.59 | 2.38 | 2.64 | 0.23 | 0.10 | -0.09 | 2.23 | 2.27 | 2.79 | 0.02 | -0.06 | -0.17 | 1.740 | 0.699 | 49.58 | 13.0 |
| 7.1 | 2.88 | 2.82 | 3.78 | 0.34 | 0.14 | -0.04 | 2.55 | 2.26 | 2.93 | 0.20 | 0.33 | 0.26 | 1.902 | 0.679 | 48.84 | 14.3 |
| 7.2 | 3.06 | 3.02 | 3.94 | 0.22 | -0.21 | -0.61 | 3.04 | 2.81 | 4.02 | 0.71 | 0.26 | -0.63 | 2.004 | 0.820 | 59.87 | 17.1 |
| 7.3 | 3.56 | 2.92 | 2.88 | -0.36 | -0.79 | 0.42 | 2.36 | 1.97 | 2.55 | 0.05 | 0.17 | -0.23 | 1.870 | 0.613 | 45.39 | 13.6 |
| 7.4 | 3.27 | 3.06 | 2.67 | 0.57 | 0.60 | -0.27 | 5.22 | 2.72 | 4.16 | 0.57 | -0.49 | 0.57 | 2.004 | 1.006 | 75.47 | 20.1 |
| 7.5 | 1.74 | 2.36 | 2.29 | 0.03 | 0.18 | -0.53 | 2.83 | 2.38 | 3.16 | -0.12 | -0.46 | 0.13 | 1.679 | 0.831 | 63.17 | 14.9 |
| 7.6 | 1.89 | 3.18 | 3.69 | 0.10 | 0.77 | -0.33 | 3.87 | 3.88 | 4.37 | 1.24 | -0.49 | -0.77 | 1.988 | 1.016 | 78.24 | 20.1 |
| 7.7 | 1.80 | 2.04 | 2.49 | -0.45 | 0.44 | 0.07 | 2.81 | 4.18 | 4.49 | 0.55 | -0.27 | -0.07 | 1.800 | 1.063 | 82.99 | 19.7 |
| 7.8 | 1.34 | 0.68 | -0.46 | -0.54 | 0.58 | 0.17 | 2.38 | 3.21 | 3.68 | -0.20 | 0.27 | 0.09 | 1.351 | 1.144 | 90.42 | 21.8 |
| 7.9 | 1.87 | 1.31 | 1.88 | -0.31 | 0.54 | 0.01 | 2.96 | 2.24 | 2.48 | 0.47 | 0.58 | -0.18 | 1.541 | 0.831 | 66.52 | 13.8 |
| 8.0 | 0.83 | 1.02 | 1.70 | -0.49 | -0.20 | -0.43 | 2.52 | 2.52 | 3.40 | -0.02 | 0.67 | 0.04 | 1.455 | 0.967 | 78.39 | 16.6 |
| 8.1 | 1.75 | 1.49 | 1.79 | -0.36 | -0.13 | -0.06 | 1.87 | 1.83 | 2.45 | -0.20 | 0.06 | -0.31 | 1.471 | 0.697 | 57.23 | 10.8 |
| 8.2 | 1.72 | 1.40 | 0.97 | -0.13 | -0.10 | 0.18 | 2.15 | 1.87 | 2.97 | -0.18 | 0.02 | -0.31 | 1.425 | 0.817 | 67.92 | 13.1 |
| 8.3 | 1.66 | 1.76 | 0.86 | -0.10 | -0.23 | 0.06 | 1.85 | 1.89 | 2.65 | -0.09 | 0.07 | -0.18 | 1.413 | 0.753 | 63.32 | 12.0 |
| 8.4 | 1.56 | 1.77 | 1.46 | -0.15 | -0.27 | -0.09 | 2.29 | 1.99 | 2.50 | -0.19 | -0.29 | -0.16 | 1.478 | 0.765 | 65.16 | 12.1 |
| 8.5 | 1.49 | 1.49 | 1.32 | -0.06 | -0.18 | -0.02 | 2.22 | 1.95 | 2.52 | -0.18 | -0.15 | -0.13 | 1.429 | 0.780 | 67.23 | 12.2 |
| 8.6 | 1.48 | 1.64 | 1.16 | -0.10 | 0.12 | 0.08 | 1.85 | 1.89 | 2.25 | -0.10 | -0.02 | -0.15 | 1.392 | 0.717 | 62.47 | 10.8 |
| 8.7 | 1.56 | 1.67 | 1.22 | -0.18 | 0.03 | 0.10 | 2.01 | 1.68 | 1.95 | 0.04 | -0.10 | -0.25 | 1.392 | 0.675 | 59.50 | 10.0 |
| 8.8 | 1.62 | 1.87 | 1.35 | -0.05 | 0.00 | 0.11 | 1.99 | 1.55 | 2.03 | -0.13 | -0.01 | -0.17 | 1.426 | 0.651 | 58.07 | 9.8 |
| 8.9 | 1.64 | 1.95 | 1.41 | -0.11 | 0.14 | 0.14 | 1.93 | 1.97 | 2.08 | -0.01 | -0.07 | -0.07 | 1.460 | 0.682 | 61.54 | 10.6 |
| 9.0 | 1.76 | 1.76 | 1.52 | 0.06 | -0.04 | 0.10 | 1.95 | 1.84 | 2.03 | -0.02 | -0.03 | -0.13 | 1.457 | 0.665 | 60.69 | 10.1 |
| 9.1 | 1.68 | 2.03 | 1.49 | -0.06 | -0.09 | 0.29 | 2.07 | 1.69 | 2.08 | -0.19 | -0.07 | -0.08 | 1.473 | 0.661 | 60.92 | 10.3 |
| 9.2 | 1.65 | 1.64 | 1.54 | 0.05 | -0.05 | -0.07 | 1.91 | 2.69 | 2.17 | -0.12 | -0.04 | 0.41 | 1.479 | 0.762 | 71.06 | 12.0 |
| 9.3 | 1.51 | 1.64 | 1.48 | -0.07 | 0.01 | -0.08 | 1.80 | 1.69 | 1.90 | 0.03 | -0.09 | 0.00 | 1.400 | 0.642 | 60.51 | 9.3 |
| 9.4 | 1.67 | 1.89 | 1.62 | 0.00 | 0.00 | -0.06 | 1.67 | 1.68 | 1.94 | -0.15 | -0.09 | 0.03 | 1.447 | 0.609 | 57.99 | 9.0 |
| 9.5 | 1.83 | 2.06 | 1.69 | 0.08 | -0.05 | 0.05 | 1.74 | 1.88 | 1.96 | 0.03 | -0.03 | -0.15 | 1.499 | 0.620 | 59.67 | 9.6 |
| 9.6 | 1.74 | 1.94 | 1.52 | 0.00 | 0.06 | 0.10 | 1.96 | 1.97 | 2.20 | 0.06 | -0.15 | -0.11 | 1.485 | 0.687 | 66.88 | 10.8 |
| 9.7 | 1.66 | 1.82 | 1.38 | 0.01 | 0.16 | 0.15 | 1.75 | 1.87 | 1.97 | 0.02 | 0.02 | -0.09 | 1.429 | 0.652 | 64.08 | 9.8 |
| 9.8 | 1.59 | 1.82 | 1.34 | -0.10 | 0.14 | 0.12 | 1.77 | 2.06 | 1.96 | 0.19 | -0.02 | 0.02 | 1.428 | 0.676 | 67.15 | 10.2 |
| 9.9 | 1.79 | 1.77 | 1.45 | -0.09 | 0.10 | 0.19 | 1.70 | 1.98 | 1.81 | -0.06 | 0.01 | 0.01 | 1.440 | 0.635 | 63.73 | 9.5 |
| 10.0 | 1.79 | 1.75 | 1.51 | 0.04 | -0.02 | 0.16 | 1.66 | 1.81 | 1.74 | -0.08 | 0.11 | -0.06 | 1.433 | 0.606 | 61.44 | 8.9 |
| 10.1 | 1.76 | 1.77 | 1.56 | 0.05 | -0.01 | 0.14 | 1.69 | 1.85 | 1.75 | -0.04 | 0.04 | -0.06 | 1.440 | 0.614 | 62.81 | 9.1 |
| 10.2 | 1.69 | 1.58 | 1.66 | -0.05 | 0.07 | 0.13 | 1.62 | 1.81 | 1.72 | -0.05 | -0.12 | 0.06 | 1.419 | 0.606 | 62.67 | 8.8 |
| 10.3 | 1.76 | 1.70 | 1.62 | -0.06 | -0.05 | 0.12 | 1.76 | 1.87 | 1.89 | -0.01 | 0.00 | 0.05 | 1.449 | 0.635 | 66.26 | 9.5 |
| 10.4 | 1.91 | 1.71 | 1.63 | 0.06 | 0.03 | 0.08 | 1.86 | 1.75 | 1.93 | 0.08 | 0.10 | -0.01 | 1.466 | 0.630 | 66.46 | 9.5 |
| 10.5 | 1.73 | 1.79 | 1.57 | -0.03 | 0.01 | 0.11 | 2.05 | 1.97 | 1.92 | 0.09 | 0.04 | -0.08 | 1.468 | 0.675 | 71.82 | 10.3 |
| 10.6 | 1.46 | 1.85 | 1.57 | -0.01 | -0.14 | 0.16 | 1.81 | 1.96 | 1.93 | 0.00 | 0.01 | -0.02 | 1.437 | 0.661 | 71.01 | 9.9 |
| 10.7 | 1.59 | 1.64 | 1.48 | 0.02 | -0.07 | 0.15 | 1.89 | 2.06 | 1.99 | 0.09 | -0.08 | -0.01 | 1.430 | 0.691 | 74.91 | 10.4 |
| 10.8 | 1.74 | 1.66 | 1.45 | 0.00 | 0.01 | 0.15 | 1.85 | 2.25 | 1.90 | 0.06 | -0.12 | 0.07 | 1.447 | 0.691 | 75.69 | 10.5 |
| 10.9 | 1.53 | 1.52 | 1.52 | 0.06 | 0.03 | 0.08 | 1.96 | 1.85 | 1.89 | 0.04 | 0.02 | 0.10 | 1.407 | 0.674 | 74.51 | 9.9 |
| 11.0 | 1.51 | 1.45 | 1.40 | 0.01 | -0.07 | 0.06 | 1.85 | 1.98 | 1.94 | 0.08 | -0.06 | 0.07 | 1.391 | 0.691 | 77.08 | 10.2 |
| 11.1 | 1.61 | 1.55 | 1.37 | -0.07 | -0.03 | 0.10 | 1.84 | 2.04 | 1.97 | 0.13 | -0.02 | 0.08 | 1.410 | 0.692 | 77.88 | 10.3 |
| 11.2 | 1.57 | 1.39 | 1.39 | -0.01 | 0.02 | -0.01 | 1.94 | 2.00 | 1.95 | 0.01 | 0.03 | 0.22 | 1.395 | 0.704 | 79.87 | 10.5 |
| 11.3 | 1.64 | 1.51 | 1.45 | -0.05 | -0.02 | -0.02 | 1.91 | 1.90 | 1.87 | 0.03 | 0.05 | 0.08 | 1.409 | 0.672 | 77.00 | 9.9 |
| 11.4 | 1.57 | 1.52 | 1.32 | 0.01 | -0.07 | 0.00 | 2.09 | 1.99 | 1.98 | 0.19 | 0.01 | 0.10 | 1.408 | 0.717 | 82.87 | 10.8 |
| 11.5 | 1.41 | 1.18 | 1.31 | -0.01 | -0.06 | 0.00 | 2.05 | 1.89 | 2.04 | 0.03 | -0.04 | 0.08 | 1.356 | 0.736 | 85.75 | 11.0 |
| 11.6 | 1.44 | 1.43 | 1.17 | -0.07 | 0.04 | 0.00 | 1.92 | 1.87 | 1.95 | 0.08 | -0.01 | 0.09 | 1.358 | 0.704 | 82.83 | 10.4 |
| 11.7 | 1.50 | 1.43 | 1.21 | -0.05 | 0.03 | -0.04 | 1.89 | 1.78 | 1.94 | 0.03 | -0.05 | 0.04 | 1.362 | 0.688 | 81.54 | 10.0 |
| 11.8 | 1.32 | 1.45 | 1.15 | -0.08 | 0.08 | 0.02 | 2.00 | 1.85 | 1.88 | 0.07 | -0.08 | -0.01 | 1.346 | 0.709 | 84.85 | 10.4 |
| 11.9 | 1.52 | 1.42 | 1.14 | -0.06 | 0.05 | 0.04 | 1.93 | 1.78 | 1.77 | 0.05 | 0.03 | 0.06 | 1.350 | 0.678 | 81.79 | 9.8 |
| 12.0 | 1.34 | 1.41 | 1.32 | -0.09 | 0.01 | -0.03 | 2.02 | 1.91 | 1.74 | 0.05 | -0.02 | -0.02 | 1.357 | 0.696 | 84.66 | 10.1 |
| 12.1 | 1.36 | 1.36 | 1.14 | -0.01 | -0.05 | 0.05 | 2.09 | 1.94 | 1.76 | 0.13 | -0.02 | 0.06 | 1.342 | 0.719 | 88.14 | 10.6 |
| 12.2 | 1.12 | 1.30 | 1.10 | -0.02 | -0.03 | -0.01 | 2.00 | 1.86 | 1.88 | 0.14 | -0.02 | 0.10 | 1.307 | 0.731 | 90.41 | 10.7 |
| 12.3 | 1.19 | 1.23 | 1.14 | -0.13 | 0.01 | 0.05 | 1.97 | 1.94 | 1.74 | 0.05 | -0.06 | 0.06 | 1.307 | 0.720 | 89.81 | 10.5 |
| 12.4 | 1.21 | 1.30 | 1.25 | -0.13 | 0.01 | -0.04 | 1.91 | 1.89 | 1.67 | 0.09 | -0.06 | 0.08 | 1.316 | 0.692 | 87.02 | 9.9 |
| 12.5 | 1.19 | 1.16 | 1.07 | -0.13 | 0.07 | -0.05 | 1.75 | 1.75 | 1.68 | 0.07 | 0.01 | -0.01 | 1.267 | 0.682 | 86.38 | 9.6 |
| 12.6 | 1.13 | 1.28 | 1.19 | -0.04 | 0.05 | 0.01 | 1.77 | 1.75 | 1.60 | 0.00 | -0.04 | 0.03 | 1.281 | 0.666 | 85.09 | 9.3 |
| 12.7 | 1.31 | 1.36 | 1.36 | -0.07 | 0.12 | -0.05 | 1.65 | 1.67 | 1.57 | -0.01 | -0.03 | 0.07 | 1.313 | 0.619 | 79.71 | 8.4 |
| 12.8 | 1.29 | 1.27 | 1.35 | -0.14 | 0.03 | -0.05 | 1.73 | 1.75 | 1.69 | 0.10 | 0.07 | -0.02 | 1.316 | 0.655 | 84.93 | 9.2 |
| 12.9 | 1.30 | 1.30 | 1.31 | -0.15 | 0.01 | -0.07 | 1.68 | 1.79 | 1.71 | 0.04 | 0.09 | -0.04 | 1.317 | 0.655 | 85.63 | 9.2 |
| 13.0 | 1.30 | 1.20 | 1.20 | -0.21 | -0.02 | -0.06 | 1.79 | 1.77 | 1.73 | 0.04 | -0.01 | -0.02 | 1.300 | 0.678 | 89.28 | 9.7 |
| 13.1 | 1.26 | 1.27 | 1.24 | -0.17 | -0.03 | -0.07 | 1.69 | 1.59 | 1.69 | 0.02 | 0.05 | 0.03 | 1.292 | 0.643 | 85.33 | 8.9 |
| 13.2 | 1.30 | 1.33 | 1.31 | -0.20 | 0.03 | -0.08 | 1.68 | 1.54 | 1.67 | -0.03 | -0.03 | -0.01 | 1.306 | 0.624 | 83.51 | 8.6 |
| 13.3 | 1.35 | 1.29 | 1.28 | -0.23 | 0.07 | -0.11 | 1.68 | 1.56 | 1.58 | -0.09 | -0.04 | -0.02 | 1.299 | 0.617 | 83.22 | 8.4 |
| 13.4 | 1.26 | 1.44 | 1.35 | -0.20 | 0.05 | -0.03 | 1.64 | 1.62 | 1.69 | -0.14 | 0.01 | -0.13 | 1.318 | 0.625 | 84.90 | 8.6 |
| 13.5 | 1.36 | 1.49 | 1.39 | -0.15 | 0.03 | 0.05 | 1.86 | 1.87 | 1.79 | -0.25 | 0.13 | -0.21 | 1.367 | 0.674 | 92.23 | 9.7 |
| 13.6 | 1.31 | 1.37 | 1.53 | -0.06 | 0.09 | -0.05 | 1.85 | 1.74 | 1.81 | -0.09 | -0.01 | -0.05 | 1.357 | 0.663 | 91.38 | 9.5 |
| 13.7 | 1.28 | 1.50 | 1.48 | -0.03 | -0.01 | -0.01 | 1.75 | 1.75 | 1.83 | -0.11 | 0.01 | -0.06 | 1.359 | 0.653 | 90.63 | 9.3 |
| 13.8 | 1.34 | 1.38 | 1.22 | -0.03 | 0.11 | -0.06 | 1.94 | 2.02 | 2.02 | -0.13 | -0.04 | 0.00 | 1.361 | 0.733 | 102.55 | 11.0 |
| 14.0 | 1.15 | 1.47 | 1.10 | 0.04 | -0.05 | 0.17 | 1.86 | 1.83 | 2.12 | -0.14 | 0.16 | -0.27 | 1.330 | 0.728 | 103.35 | 10.9 |
| 14.5 | 0.98 | 0.95 | 0.90 | 0.08 | -0.03 | -0.11 | 1.88 | 1.98 | 1.88 | -0.09 | 0.01 | -0.01 | 1.240 | 0.772 | 113.39 | 11.7 |
| 15.0 | 1.01 | 1.05 | 0.79 | 0.12 | -0.03 | 0.07 | 2.03 | 1.98 | 1.88 | 0.02 | 0.09 | -0.03 | 1.251 | 0.785 | 119.36 | 12.0 |
| 15.5 | 0.72 | 0.63 | 0.80 | 0.06 | -0.04 | -0.03 | 2.12 | 2.04 | 1.68 | 0.18 | 0.12 | 0.05 | 1.181 | 0.824 | 129.44 | 13.1 |
| 16.0 | 0.61 | 0.45 | 0.56 | -0.05 | -0.04 | -0.05 | 1.68 | 1.78 | 1.67 | 0.09 | 0.07 | 0.02 | 1.080 | 0.791 | 128.20 | 12.8 |
| 16.5 | 0.50 | 0.44 | 0.58 | -0.12 | -0.08 | -0.03 | 1.83 | 1.62 | 1.61 | -0.07 | 0.01 | 0.03 | 1.064 | 0.791 | 132.27 | 13.0 |
| 17.0 | 0.37 | 0.39 | 0.52 | -0.04 | 0.07 | 0.05 | 1.59 | 1.50 | 1.58 | -0.04 | -0.05 | -0.07 | 1.011 | 0.771 | 132.79 | 12.8 |
| 17.5 | 0.37 | 0.40 | 0.43 | 0.00 | 0.02 | 0.01 | 1.43 | 1.42 | 1.52 | -0.02 | -0.09 | -0.04 | 0.978 | 0.746 | 132.23 | 12.4 |
| 18.0 | 0.41 | 0.39 | 0.42 | -0.03 | 0.06 | 0.04 | 1.32 | 1.30 | 1.39 | -0.02 | -0.03 | -0.02 | 0.949 | 0.704 | 128.39 | 11.6 |
| 18.5 | 0.42 | 0.41 | 0.26 | 0.01 | 0.03 | 0.03 | 1.41 | 1.18 | 1.31 | -0.06 | -0.02 | 0.01 | 0.925 | 0.702 | 131.70 | 11.9 |
| 19.0 | 0.37 | 0.53 | 0.33 | -0.04 | -0.01 | -0.01 | 1.35 | 1.21 | 1.42 | 0.01 | 0.04 | -0.03 | 0.949 | 0.699 | 134.67 | 11.5 |
| 19.5 | 0.28 | 0.43 | 0.32 | 0.05 | -0.03 | 0.03 | 1.30 | 1.31 | 1.25 | -0.03 | 0.06 | 0.04 | 0.914 | 0.703 | 138.93 | 12.1 |
| 20.0 | 0.24 | 0.28 | 0.19 | 0.03 | -0.01 | -0.01 | 1.19 | 1.28 | 1.11 | -0.04 | 0.02 | 0.02 | 0.852 | 0.701 | 142.09 | 13.1 |
| 20.5 | 0.23 | 0.26 | 0.15 | 0.01 | -0.01 | 0.02 | 1.03 | 1.09 | 1.01 | 0.00 | 0.03 | 0.03 | 0.800 | 0.654 | 135.83 | 12.8 |
| 21.0 | 0.16 | 0.18 | 0.14 | -0.02 | 0.03 | 0.02 | 1.02 | 1.08 | 1.03 | 0.02 | -0.03 | 0.02 | 0.780 | 0.669 | 142.32 | 13.7 |
| 21.5 | 0.21 | 0.26 | 0.18 | -0.01 | -0.02 | 0.01 | 0.91 | 1.00 | 0.92 | 0.06 | -0.02 | -0.04 | 0.769 | 0.614 | 133.69 | 12.3 |
| 22.0 | 0.24 | 0.22 | 0.29 | -0.02 | 0.03 | 0.02 | 0.91 | 0.90 | 0.87 | 0.00 | -0.01 | -0.04 | 0.767 | 0.583 | 129.95 | 11.4 |
| 22.5 | 0.19 | 0.19 | 0.23 | 0.02 | 0.03 | 0.02 | 0.94 | 0.91 | 0.98 | 0.00 | 0.04 | -0.03 | 0.766 | 0.617 | 140.79 | 12.5 |
| 23.0 | 0.15 | 0.12 | 0.14 | -0.02 | -0.05 | 0.02 | 0.91 | 0.91 | 0.94 | 0.04 | 0.00 | 0.01 | 0.730 | 0.630 | 146.93 | 13.9 |

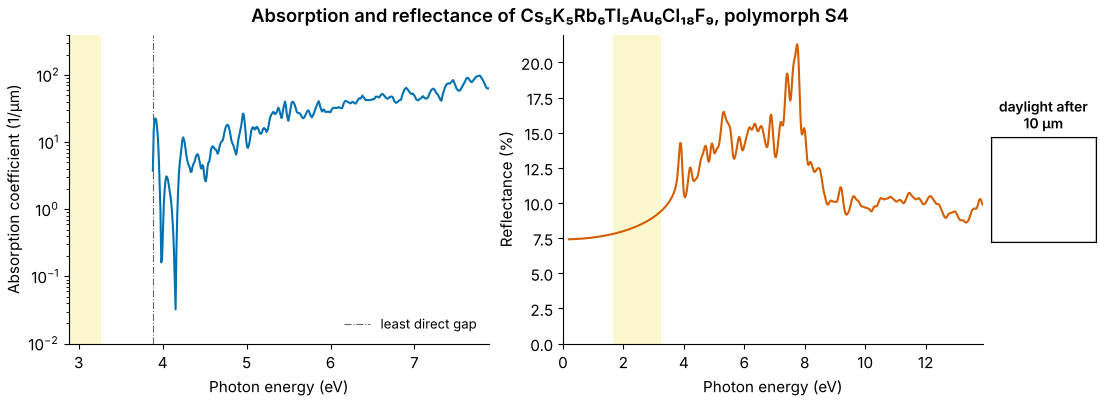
The absorption coefficient of the mean permittivity (left), and the reflectance face on as a mean over polarisations, smoothed by 0.05 eV (middle), moved up by 0.60 eV to HSE06's gap. Yellow marks the visible range. The square is the colour of daylight after 10 µm of the crystal, with no loss to reflection.

Daylight that has passed 10 µm of the crystal has the CIELAB coordinates L* 100, a* 0, b* 0, which is colourless. With no shift it has L* 100, a* 0, b* 0, which is colourless. Daylight and the eye are the CIE's standards, D65 and the observer of 1931. Excitons, which are left out, absorb below the gap, and so could colour it.

These are the most prominent peaks of the mean ε₂ between bands below 14 eV, after smoothing by 0.1 eV. The shares are those of the transitions within 0.25 eV of each, by the shells on which they start and end.

| Energy (eV) | ε₂ | Largest shares |
| --- | --- | --- |
| 7.64 | 3.68 | Cl p → Cl p 9% and Cl p → Au d 8% |

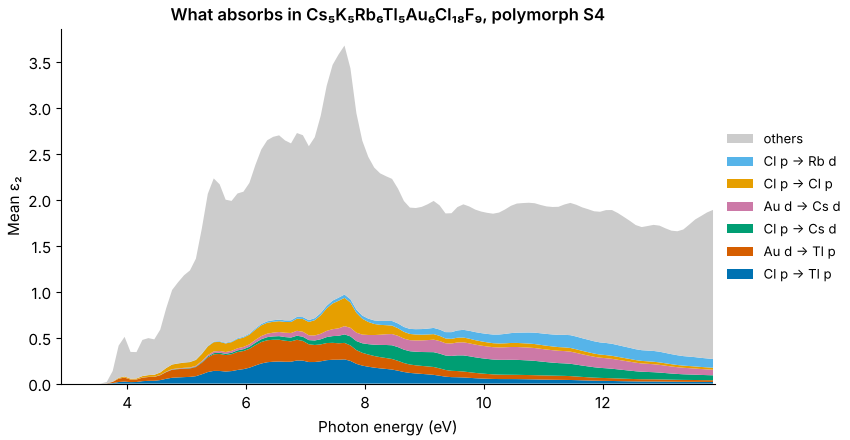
The mean ε₂, moved up by 0.60 eV to HSE06's gap, smoothed by 0.1 eV and split by the shells on which its transitions start and end. The shares are those at the coarser mesh's points, by the states' weights in the atoms' spheres.

#### Energy loss and films

A fast electron loses energy in proportion to −Im(1/ε), which peaks at a plasmon, where ε₁ passes through zero. A peak at which ε₁ stays far from zero comes from transitions between bands, and the main plasmon can lie above the range shown. Local fields, which are left out, move such peaks, and transitions above 30 eV count here only by their static part. The curve is highest near the end of its range, and isn't reliable there, since local fields can damp such a rise strongly and the calculated bands are running out.

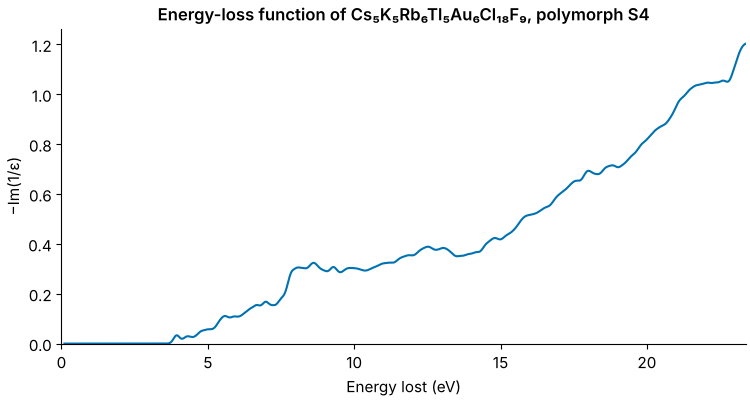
The loss function of the mean permittivity, as fast electrons would see it at small angles, moved up by 0.60 eV to HSE06's gap, smoothed by 0.1 eV.

A free-standing film of thickness d passes the share |(1 − r²) e^(iδ) / (1 − r² e^(2iδ))|² of the light, with r = (√ε − 1)/(√ε + 1) and δ = 2π √ε d/λ. The table gives it in %, for the mean permittivity.

| Wavelength (nm) | 50 nm | 200 nm | 1000 nm |
| --- | --- | --- | --- |
| 193 | 10.1 | 0.0 | 0.0 |
| 248 | 54.5 | 13.4 | 0.0 |
| 355 | 67.3 | 88.7 | 90.6 |
| 405 | 69.8 | 90.8 | 86.7 |
| 486 | 74.4 | 71.3 | 71.3 |
| 589 | 79.7 | 86.7 | 97.1 |
| 656 | 82.5 | 97.3 | 73.5 |
| 1064 | 91.9 | 78.7 | 80.4 |
| 1550 | 95.9 | 74.5 | 84.0 |
| 2500 | 98.4 | 82.9 | 76.1 |

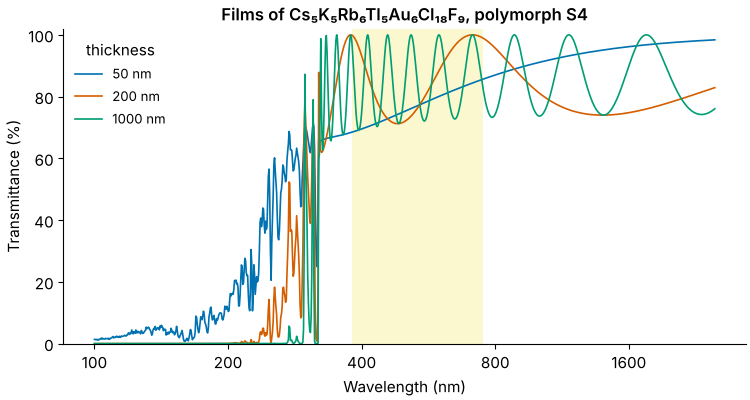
The transmittance of free-standing films of fine grains, with their interference fringes, moved up by 0.60 eV to HSE06's gap. Yellow marks the visible range.

#### Refractive index

Under the gap the principal indices are the roots of the tensor's eigenvalues, and the birefringence is the greatest less the least. The lattice's part, which lowers the index in the infrared, is left out.

| Wavelength (nm) | Least | Middle | Greatest | Mean | Birefringence |
| --- | --- | --- | --- | --- | --- |
| 355 | 1.892 | 1.906 | 1.978 | 1.925 | 0.086 |
| 405 | 1.844 | 1.855 | 1.890 | 1.863 | 0.045 |
| 486 | 1.806 | 1.815 | 1.837 | 1.819 | 0.031 |
| 589 | 1.781 | 1.791 | 1.808 | 1.794 | 0.027 |
| 656 | 1.772 | 1.782 | 1.798 | 1.784 | 0.026 |
| 1064 | 1.750 | 1.760 | 1.773 | 1.761 | 0.024 |
| 1550 | 1.743 | 1.753 | 1.766 | 1.754 | 0.023 |
| 2500 | 1.739 | 1.749 | 1.762 | 1.750 | 0.023 |
| 5000 | 1.738 | 1.748 | 1.761 | 1.749 | 0.023 |

The Abbe number is (n₅₈₉ − 1)/(n₄₈₆ − n₆₅₆) = 0.7935/0.03556 = 22. Infrared phonons and excitons, which are missing, would both lower it.

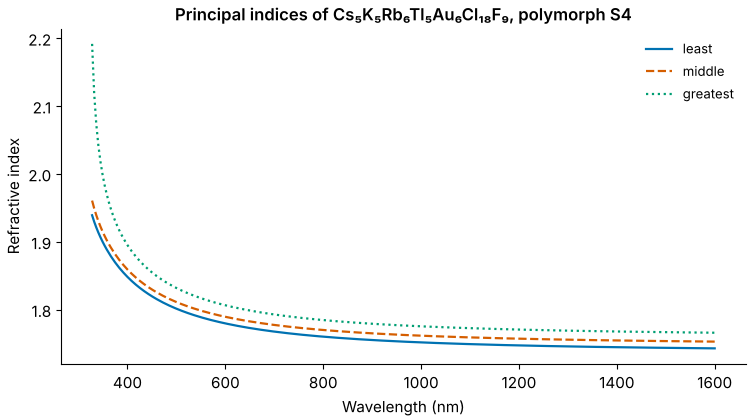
The three principal refractive indices where the crystal doesn't absorb by direct transitions, moved up by 0.60 eV to HSE06's gap. The lattice's part is left out.

Up to 2.91 eV the mean permittivity fits Sellmeier's form n² = 2.0393 + 1.0172 λ²/(λ² − 0.04724), with λ in µm, and misses by 2.9e-04 as a root mean square. From it come the group index, n − λ dn/dλ, and the dispersion of the group velocity, λ³/(2πc²) d²n/dλ². The lattice's part, which turns the dispersion negative in the infrared, is left out.

| Wavelength (nm) | Index | Group index | Dispersion (fs²/mm) |
| --- | --- | --- | --- |
| 486 | 1.820 | 1.994 | 587 |
| 589 | 1.794 | 1.897 | 386 |
| 656 | 1.784 | 1.863 | 316 |
| 1064 | 1.761 | 1.787 | 156 |
| 1550 | 1.754 | 1.766 | 100 |
| 2500 | 1.751 | 1.755 | 60 |

#### Excitons

The gap is indirect, so this is the exciton between the two band edges, and not the one that light makes directly. The band structure's run gave the edges' curvatures along x, y and z, as inverse masses in units of the free electron's: 0.283, 0.399, 0.262 for holes and 0.514, 0.094, 0.073 for electrons. Their means are 0.315 and 0.227, so the reduced mass is μ = 1/(0.315 + 0.227) = 1.846. With the electronic permittivity ε = 3.06, the hydrogen model binds an exciton by 13.606 eV × μ/ε² = 2689 meV, at a radius of 0.529 Å × ε/μ = 0.9 Å. That radius is under 8 Å, the least at which the model is trusted here, so the number only says that the exciton is tightly bound.

#### As a solar absorber

A film of thickness d with a mirror behind it absorbs the share 1 − exp(−2αd) of each energy in the standard spectrum AM1.5G (ASTM G173, 1000 W/m²), which gives its short-circuit current J. Its dark current is taken as the emission of a perfect absorber with its gap of 3.8141 eV, without spin–orbit coupling, at 300 K: J₀ = 2πq (kT)³ (x² + 2x + 2) exp(−x)/(h³c²) = 5.09e-58 mA/cm², with q the electron's charge and x the gap over kT. So a weak edge lowers the current, and isn't allowed to raise the open-circuit voltage, V = kT ln(J/J₀ + 1)/q. The efficiency is the greatest power on the diode's curve, J × V × the fill factor, over the sunlight's. All the sunlight above the gap would give 0.1 mA/cm² and 0.2%, which is Shockley and Queisser's limit. Defects, reflection and transport are left out.

| Thickness (nm) | J (mA/cm²) | Share of the light above the gap (%) | V (V) | Fill factor | Efficiency (%) |
| --- | --- | --- | --- | --- | --- |
| 50 | 0.02 | 27 | 3.308 | 0.955 | 0.1 |
| 100 | 0.02 | 33 | 3.314 | 0.955 | 0.1 |
| 200 | 0.03 | 38 | 3.317 | 0.955 | 0.1 |
| 500 | 0.03 | 42 | 3.320 | 0.955 | 0.1 |
| 1000 | 0.03 | 44 | 3.321 | 0.955 | 0.1 |
| 2000 | 0.03 | 46 | 3.322 | 0.955 | 0.1 |
| 5000 | 0.03 | 48 | 3.323 | 0.955 | 0.1 |

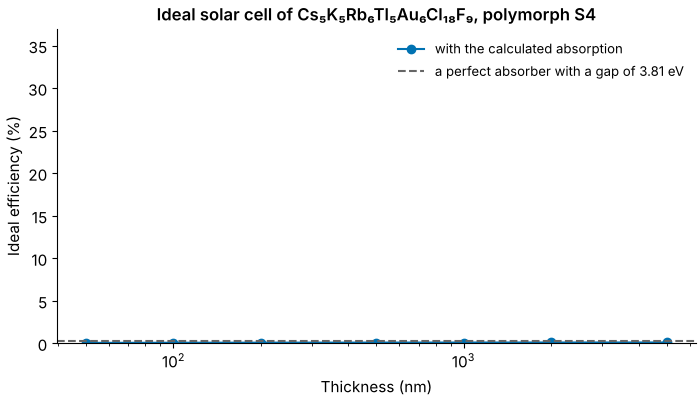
An ideal solar cell's efficiency against the film's thickness, with two passes of the light and a perfect absorber's dark current.

#### Error bars

Each value was found again from the coarser mesh's spectrum, and with the gap raised by its own error bar. Its error bar is the root of the sum of the two changes' squares. That covers the sampling of the Brillouin zone alone, and not along a₂, where both meshes have the same count. The last column has each value with r²SCAN+rVV10's own gap, and so shows how much it hangs on the functional. Neither covers excitons, local fields or the lattice's motion.

|  | Finer mesh | Coarser mesh | Gap raised by its error bar | ± | With no shift |
| --- | --- | --- | --- | --- | --- |
| Mean electronic permittivity after the shift | 3.056 | 3.045 | 3.055 | 0.012 | 3.211 |
| Least principal permittivity | 3.018 | 3.007 | 3.017 | 0.011 | 3.169 |
| Greatest principal permittivity | 3.098 | 3.083 | 3.097 | 0.014 | 3.257 |
| Mean index at 589 nm | 1.7935 | 1.7900 | 1.7932 | 0.0036 | 1.8548 |
| Birefringence at 589 nm without local fields | 0.0270 | 0.0256 | 0.0269 | 0.0014 | 0.0350 |
| Abbe number | 22.3 | 22.4 | 22.4 | 0.1 | 15.7 |
| Energy at which absorption first reaches 1 per µm (eV) | 3.883 | 3.883 | 3.887 | 0.004 | 3.279 |
| Absorption 0.5 eV above the least direct gap (1/µm) | 5.25 | 4.32 | 5.40 | 0.94 | 4.28 |
| Absorption 1 eV above the least direct gap (1/µm) | 7.02 | 9.05 | 7.58 | 2.10 | 5.27 |
| Ideal solar efficiency of a 500 nm film (%) | 0.10 | 0.10 | 0.09 | 0.01 | 1.79 |
| Ideal solar efficiency of a 2 µm film (%) | 0.10 | 0.11 | 0.10 | 0.01 | 2.06 |
| Solar limit of a perfect absorber with the same gap (%) | 0.23 | 0.23 | 0.22 | 0.01 | 2.77 |
| Reflectance at 589 nm (%) | 8.07 | 8.02 | 8.06 | 0.05 | 8.97 |

The error bar of HSE06's gaps is the 0.0038 eV between its two meshes, and covers the mesh alone.

#### Limits

The least gap is 0.07 eV under the least direct one, and absorption between the two, which needs a phonon, is left out.

The shift rests on HSE06. Another hybrid can give another gap, which the error bars don't cover.

The exciton's radius is too small for the hydrogen model, so its binding is only a rough size.

Local fields differ between the axes, so they can change the birefringence by far more than its error bar here. A self-consistent response to a field includes them, and this spectrum doesn't.



Further known sources of error: the limited number of empty bands.

## Carrier masses of Cs5K5Rb6Tl5Au6Cl18F9 (S4)

The bands are VASP's, in r²SCAN, with a Hubbard U where the polymorph has one.

The values are those of state S4, which stands for the polymorph.

### The bands

The cell, in Å, is the one relaxed in r²SCAN+rVV10, with 54 atoms. Tensors below are in its Cartesian frame, directions in square brackets are the nearest short multiples of its vectors, within 8°, and k-points are fractions of its reciprocal vectors.

```
   11.5966    -0.0214    -0.0403
   -0.0499    12.5251     0.0357
   -4.6254    -5.9221    10.7317
```

The density was found in r²SCAN without spin–orbit coupling, in VASP, with plane waves to 500 eV on a 3×3×3 mesh. rVV10, which serves the forces, is left out.

VASP printed these iterations, with the energy, its change and the residuals:

```
       N       E                     dE             d eps       ncg     rms          rms(c)
DAV:   1    -0.107559014144E+04   -0.10756E+04   -0.38431E+01 15105   0.509E+01    0.406E+01
DAV:   2    -0.107318151032E+04    0.24086E+01   -0.90999E+00 15330   0.194E+01    0.264E+01
DAV:   3    -0.107286722581E+04    0.31428E+00   -0.56736E+00 15885   0.140E+01    0.656E+00
DAV:   4    -0.107271995375E+04    0.14727E+00   -0.12909E+00 14910   0.885E+00    0.542E+00
DAV:   5    -0.107270254918E+04    0.17405E-01   -0.32982E-01 14745   0.194E+00    0.193E+00
DAV:   6    -0.107269777031E+04    0.47789E-02   -0.67094E-02 15345   0.198E+00    0.107E+00
DAV:   7    -0.107268776672E+04    0.10004E-01   -0.26274E-02 14670   0.542E-01    0.648E-01
DAV:   8    -0.107268035922E+04    0.74075E-02   -0.10823E-02 15570   0.654E-01    0.296E-01
DAV:   9    -0.107267868639E+04    0.16728E-02   -0.90577E-03 16155   0.421E-01    0.181E-01
DAV:  10    -0.107267861770E+04    0.68686E-04   -0.25263E-03 14385   0.177E-01    0.996E-02
DAV:  11    -0.107267857496E+04    0.42741E-04   -0.22940E-04  7755   0.105E-01    0.775E-02
DAV:  12    -0.107267854062E+04    0.34337E-04   -0.34622E-04  8220   0.814E-02    0.576E-02
DAV:  13    -0.107267854747E+04   -0.68452E-05   -0.10895E-04  6300   0.671E-02    0.297E-02
DAV:  14    -0.107267855568E+04   -0.82141E-05   -0.67810E-05  5715   0.522E-02
   1 F= -.10726786E+04 E0= -.10726786E+04  d E =-.259220E-46
```

Transport needs the bands' slopes within a few kT of each edge, which a uniform mesh smooths over where a valley is narrow. So the levels were found on a 4×4×4 mesh. No band bends sharply enough near an edge to need a finer spacing there. The mesh has 36 distinct k-points. 25 valence and 8 conduction bands come within 1.2 eV of the edges, and BoltzTraP2 fitted each by a Fourier series that reaches 81 Å in real space. The density, the levels and the fit took 7576 s on 60 CPUs (AMD EPYC).

These are the levels in eV that VASP returned at those k-points, beginning with the nearest to either edge. V1 is the highest valence level and C1 the lowest conduction level.

| k | V3 | V2 | V1 | C1 | C2 | C3 |
| --- | --- | --- | --- | --- | --- | --- |
| (0, 0, 0.5) | 0.0591 | 0.2588 | 0.4932 | 3.8320 | 4.1361 | 4.3079 |
| (0.5, 0.5, 0.5) | 0.1012 | 0.3380 | 0.3959 | 3.7364 | 4.0138 | 4.3035 |
| (0.5, 0.25, −0.25) | 0.1091 | 0.3229 | 0.4093 | 3.7372 | 4.0289 | 4.2933 |
| (0.5, 0, 0) | 0.1163 | 0.3086 | 0.4203 | 3.7385 | 4.0463 | 4.2767 |
| (0.5, 0.5, 0.25) | 0.0920 | 0.2936 | 0.4142 | 3.7410 | 4.0375 | 4.3339 |
| (0.5, 0.25, 0) | 0.0981 | 0.2823 | 0.4226 | 3.7426 | 4.0562 | 4.3197 |
| (0.5, 0.5, 0) | 0.0702 | 0.2598 | 0.4227 | 3.7457 | 4.0628 | 4.3630 |
| (0.5, 0.25, 0.5) | 0.1023 | 0.3146 | 0.4232 | 3.7470 | 4.0231 | 4.3064 |
| (0.5, 0, 0.25) | 0.1082 | 0.3023 | 0.4328 | 3.7487 | 4.0408 | 4.2913 |
| (0, 0.25, 0.25) | 0.0391 | 0.2648 | 0.4784 | 3.8317 | 4.1519 | 4.3344 |
| (0.5, 0.25, 0.25) | 0.0904 | 0.2776 | 0.4332 | 3.7523 | 4.0503 | 4.3529 |
| (0.25, 0, 0.5) | 0.0844 | 0.2679 | 0.4760 | 3.7910 | 4.0944 | 4.2996 |
| (0, 0, 0.25) | 0.0692 | 0.2771 | 0.4739 | 3.8249 | 4.1469 | 4.2981 |
| (0.5, 0, 0.5) | 0.1110 | 0.2923 | 0.4448 | 3.7581 | 4.0368 | 4.3262 |
| (0.25, 0.25, 0.25) | 0.0651 | 0.2575 | 0.4614 | 3.7903 | 4.1144 | 4.3176 |
| (0, 0.5, 0) | 0.0191 | 0.2757 | 0.4606 | 3.8313 | 4.1634 | 4.3737 |
| (0.25, 0.5, 0.5) | 0.0910 | 0.3158 | 0.4060 | 3.7689 | 4.0809 | 4.3063 |
| (0.25, 0, 0.25) | 0.0860 | 0.2799 | 0.4594 | 3.7833 | 4.1002 | 4.2844 |
| (0.25, −0.25, −0.25) | 0.0646 | 0.2744 | 0.4588 | 3.7844 | 4.1003 | 4.3523 |
| (0.25, 0.25, −0.25) | 0.0883 | 0.3260 | 0.4217 | 3.7714 | 4.0859 | 4.2930 |
| (0.25, −0.25, 0.25) | 0.0984 | 0.3016 | 0.4146 | 3.7714 | 4.0989 | 4.3008 |
| (0, 0.25, 0) | 0.0501 | 0.2842 | 0.4578 | 3.8244 | 4.1637 | 4.3310 |
| (0, 0.25, 0.5) | 0.0691 | 0.2711 | 0.4574 | 3.8201 | 4.1429 | 4.3003 |
| (0.25, 0.5, −0.25) | 0.0628 | 0.3032 | 0.4307 | 3.7736 | 4.0858 | 4.3409 |
| (0.25, 0, 0) | 0.0937 | 0.3127 | 0.4301 | 3.7743 | 4.1078 | 4.2785 |
| (0.25, 0, −0.25) | 0.0940 | 0.2921 | 0.4540 | 3.7831 | 4.0996 | 4.2853 |
| (0.25, −0.25, 0.5) | 0.0812 | 0.2907 | 0.4465 | 3.7775 | 4.0779 | 4.3064 |
| (0.25, 0.5, 0.25) | 0.0793 | 0.2709 | 0.4239 | 3.7783 | 4.1122 | 4.3276 |
| (0.25, 0.25, 0) | 0.0673 | 0.2893 | 0.4465 | 3.7792 | 4.1088 | 4.3172 |
| (0.25, −0.25, 0) | 0.0777 | 0.2804 | 0.4321 | 3.7794 | 4.1212 | 4.3216 |
| (0, 0, 0) | 0.0797 | 0.3025 | 0.4483 | 3.8164 | 4.1633 | 4.2861 |
| (0.25, 0.25, 0.5) | 0.0925 | 0.2843 | 0.4454 | 3.7821 | 4.0915 | 4.2927 |
| (0.25, 0.5, 0) | 0.0408 | 0.2671 | 0.4424 | 3.7832 | 4.1182 | 4.3639 |
| (0, 0.5, 0.25) | 0.0511 | 0.2819 | 0.4387 | 3.8198 | 4.1575 | 4.3339 |
| (0, 0.25, −0.25) | 0.0795 | 0.2986 | 0.4300 | 3.8121 | 4.1549 | 4.3039 |
| (0, 0.5, 0.5) | 0.0804 | 0.2946 | 0.4106 | 3.8079 | 4.1533 | 4.3094 |

BoltzTraP2 returned 0.4932 eV for the valence band's top and 3.7362 eV for the conduction band's bottom. Their difference is a gap of 3.243 eV, against 3.209 eV in the run that relaxed the cell, which had rVV10 and other settings. A semilocal gap is too narrow, and a hybrid functional widens it by mixing in exact exchange. In separate runs in our DFT code, the dielectric-dependent hybrid of r²SCAN made this state's gap 2.089 eV wider than r²SCAN did, so for transport the two sides were moved that much further apart. That matters only for carriers that heat excites across it, and leaves the masses as they are.

A series can swing between its points, so 40 further k-points beside the edges were calculated and kept out of the fit:

| k | V1 calculated | V1 fitted | C1 calculated | C1 fitted |
| --- | --- | --- | --- | --- |
| (−0.007, 0.011, 0.268) | 0.4778 | 0.4779 | 3.8264 | 3.8263 |
| (0.039, −0.028, 0.263) | 0.4706 | 0.4706 | 3.8223 | 3.8224 |
| (0.024, 0.071, 0.202) | 0.4756 | 0.4757 | 3.8263 | 3.8261 |
| (0.102, −0.057, 0.162) | 0.4488 | 0.4484 | 3.8085 | 3.8088 |
| (−0.007, 0.011, −0.482) | 0.4929 | 0.4929 | 3.8318 | 3.8318 |
| (0.039, −0.028, −0.487) | 0.4925 | 0.4926 | 3.8304 | 3.8305 |
| (0.024, 0.071, 0.452) | 0.4914 | 0.4916 | 3.8315 | 3.8313 |
| (0.102, −0.057, 0.412) | 0.4823 | 0.4827 | 3.8193 | 3.8195 |
| (−0.007, 0.261, 0.268) | 0.4769 | 0.4769 | 3.8308 | 3.8310 |
| (0.039, 0.222, 0.263) | 0.4804 | 0.4807 | 3.8314 | 3.8310 |
| (0.024, 0.321, 0.202) | 0.4705 | 0.4706 | 3.8311 | 3.8306 |
| (0.102, 0.193, 0.162) | 0.4741 | 0.4746 | 3.8219 | 3.8210 |
| (0.243, 0.011, −0.482) | 0.4765 | 0.4766 | 3.7927 | 3.7927 |
| (0.289, −0.028, −0.487) | 0.4698 | 0.4695 | 3.7817 | 3.7817 |
| (0.274, 0.071, 0.452) | 0.4710 | 0.4710 | 3.7863 | 3.7862 |
| (0.352, −0.057, 0.412) | 0.4561 | 0.4550 | 3.7666 | 3.7664 |
| (0.243, 0.261, 0.268) | 0.4609 | 0.4609 | 3.7919 | 3.7919 |
| (0.289, 0.222, 0.263) | 0.4592 | 0.4588 | 3.7812 | 3.7814 |
| (0.274, 0.321, 0.202) | 0.4513 | 0.4509 | 3.7822 | 3.7825 |
| (0.352, 0.193, 0.162) | 0.4489 | 0.4480 | 3.7641 | 3.7644 |
| (0.493, 0.011, 0.018) | 0.4206 | 0.4206 | 3.7387 | 3.7387 |
| (−0.461, −0.028, 0.013) | 0.4207 | 0.4207 | 3.7395 | 3.7395 |
| (−0.476, 0.071, −0.048) | 0.4192 | 0.4192 | 3.7387 | 3.7387 |
| (−0.398, −0.057, −0.088) | 0.4324 | 0.4313 | 3.7484 | 3.7485 |
| (0.493, 0.261, 0.018) | 0.4243 | 0.4243 | 3.7437 | 3.7438 |
| (−0.461, 0.222, 0.013) | 0.4208 | 0.4214 | 3.7437 | 3.7437 |
| (−0.476, 0.321, −0.048) | 0.4189 | 0.4191 | 3.7425 | 3.7425 |
| (−0.398, 0.193, −0.088) | 0.4136 | 0.4142 | 3.7452 | 3.7450 |
| (0.493, 0.261, −0.232) | 0.4093 | 0.4090 | 3.7368 | 3.7369 |
| (−0.461, 0.222, −0.237) | 0.4118 | 0.4115 | 3.7387 | 3.7386 |
| (−0.476, 0.321, −0.298) | 0.4048 | 0.4045 | 3.7370 | 3.7368 |
| (−0.398, 0.193, −0.338) | 0.4252 | 0.4240 | 3.7484 | 3.7480 |
| (0.493, −0.489, 0.268) | 0.4120 | 0.4116 | 3.7401 | 3.7401 |
| (−0.461, 0.472, 0.263) | 0.4162 | 0.4166 | 3.7423 | 3.7422 |
| (−0.476, −0.429, 0.202) | 0.4143 | 0.4139 | 3.7396 | 3.7397 |
| (−0.398, 0.443, 0.162) | 0.4264 | 0.4276 | 3.7509 | 3.7511 |
| (0.493, −0.489, −0.482) | 0.3964 | 0.3963 | 3.7365 | 3.7365 |
| (−0.461, 0.472, −0.487) | 0.3968 | 0.3967 | 3.7374 | 3.7373 |
| (−0.476, −0.429, 0.452) | 0.3973 | 0.3976 | 3.7370 | 3.7370 |
| (−0.398, 0.443, 0.412) | 0.4084 | 0.4080 | 3.7440 | 3.7437 |

Over all the bands, weighted by how near each level is to its edge, the root mean square miss is 0.4 meV. The series doesn't overshoot the calculated edges.

### Valleys and band edges

A valley is a minimum of a band's distance from the gap. Minima with a barrier of under 15 meV between them count as one valley, which is placed at a point of symmetry if it holds one, and its depth is that of its lowest point. These lie within 0.3 eV of their edge. Copies are those that symmetry makes, less any that are joined in that way, and more copies or bands hold more carriers at the same energy.

| Carriers | k | Depth (eV) | Copies | Bands |
| --- | --- | --- | --- | --- |
| holes | (0, 0, 0.5) | 0.000 | 1 | 1 |
| holes | (0.5, 0.5, 0.5) | 0.155 | 1 | 1 |
| electrons | (0.5, 0.5, 0.5) | 0.000 | 1 | 1 |
| electrons | (0.5, 0.5, 0.5) | 0.278 | 1 | 1 |

The highest valence band is 0.10 eV wide among the calculated points, and the lowest conduction band 0.10 eV.

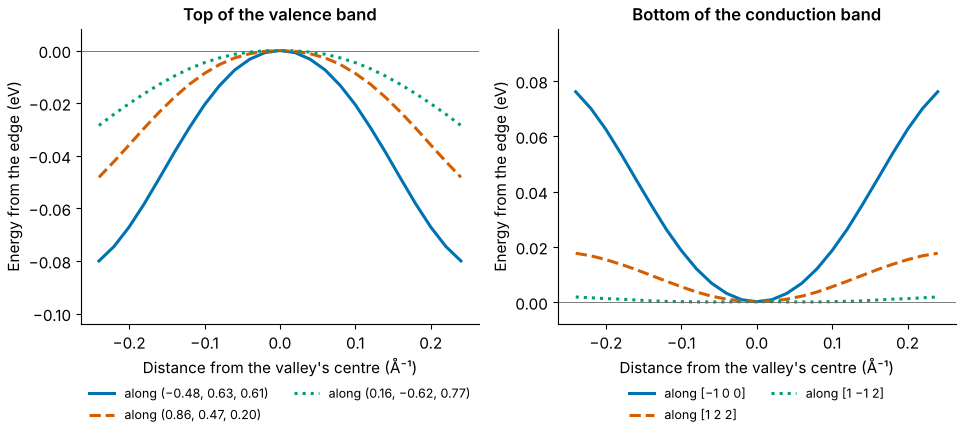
The interpolated bands of Cs5K5Rb6Tl5Au6Cl18F9 (S4) near each edge, in r²SCAN, along the three principal axes of that side's conductivity. Thick lines are the band at the edge, and thin ones any of the next three that come into view. The two panels have their own scales.

The band at the holes' edge, in eV from that edge, through k = (0, 0, 0.5):

| Distance (Å⁻¹) | Along (−0.48, 0.63, 0.61) | Along (0.86, 0.47, 0.20) | Along (0.16, −0.62, 0.77) |
| --- | --- | --- | --- |
| −0.24 | −0.0800 | −0.0482 | −0.0285 |
| −0.22 | −0.0745 | −0.0422 | −0.0242 |
| −0.20 | −0.0671 | −0.0359 | −0.0202 |
| −0.18 | −0.0583 | −0.0295 | −0.0164 |
| −0.16 | −0.0486 | −0.0234 | −0.0129 |
| −0.14 | −0.0387 | −0.0178 | −0.0097 |
| −0.12 | −0.0293 | −0.0128 | −0.0069 |
| −0.10 | −0.0206 | −0.0087 | −0.0046 |
| −0.08 | −0.0133 | −0.0053 | −0.0028 |
| −0.06 | −0.0074 | −0.0028 | −0.0014 |
| −0.04 | −0.0033 | −0.0012 | −0.0006 |
| −0.02 | −0.0008 | −0.0003 | −0.0001 |
| 0.00 | 0.0000 | 0.0000 | 0.0000 |
| 0.02 | −0.0008 | −0.0003 | −0.0001 |
| 0.04 | −0.0033 | −0.0012 | −0.0006 |
| 0.06 | −0.0074 | −0.0028 | −0.0014 |
| 0.08 | −0.0133 | −0.0053 | −0.0028 |
| 0.10 | −0.0206 | −0.0087 | −0.0046 |
| 0.12 | −0.0293 | −0.0128 | −0.0069 |
| 0.14 | −0.0387 | −0.0178 | −0.0097 |
| 0.16 | −0.0486 | −0.0234 | −0.0129 |
| 0.18 | −0.0583 | −0.0295 | −0.0164 |
| 0.20 | −0.0671 | −0.0359 | −0.0202 |
| 0.22 | −0.0745 | −0.0422 | −0.0242 |
| 0.24 | −0.0800 | −0.0482 | −0.0285 |

Its rise is its mean move away from the gap at ±0.04 Å⁻¹, and a parabola has m/mₑ = 3.81 eV Å² × k² over that rise. These masses are the fitted series' at this one point, and the next section's average over all the warm carriers.

| Along | Rise (meV) | Mass (mₑ) |
| --- | --- | --- |
| (−0.48, 0.63, 0.61) | 3.30 | 1.8 |
| (0.86, 0.47, 0.20) | 1.20 | 5.1 |
| (0.16, −0.62, 0.77) | 0.60 | 10 |

The band at the electrons' edge, in eV from that edge, through k = (0.5, 0.5, 0.5):

| Distance (Å⁻¹) | Along [−1 0 0] | Along [1 2 2] | Along [1 −1 2] |
| --- | --- | --- | --- |
| −0.24 | 0.0761 | 0.0177 | 0.0019 |
| −0.22 | 0.0701 | 0.0168 | 0.0016 |
| −0.20 | 0.0625 | 0.0154 | 0.0013 |
| −0.18 | 0.0537 | 0.0137 | 0.0011 |
| −0.16 | 0.0444 | 0.0118 | 0.0008 |
| −0.14 | 0.0352 | 0.0097 | 0.0005 |
| −0.12 | 0.0264 | 0.0076 | 0.0003 |
| −0.10 | 0.0187 | 0.0056 | 0.0002 |
| −0.08 | 0.0121 | 0.0037 | 0.0001 |
| −0.06 | 0.0069 | 0.0022 | 0.0001 |
| −0.04 | 0.0032 | 0.0011 | 0.0001 |
| −0.02 | 0.0009 | 0.0004 | 0.0002 |
| 0.00 | 0.0002 | 0.0002 | 0.0002 |
| 0.02 | 0.0009 | 0.0004 | 0.0002 |
| 0.04 | 0.0032 | 0.0011 | 0.0001 |
| 0.06 | 0.0069 | 0.0022 | 0.0001 |
| 0.08 | 0.0121 | 0.0037 | 0.0001 |
| 0.10 | 0.0187 | 0.0056 | 0.0002 |
| 0.12 | 0.0264 | 0.0076 | 0.0003 |
| 0.14 | 0.0352 | 0.0097 | 0.0005 |
| 0.16 | 0.0444 | 0.0118 | 0.0008 |
| 0.18 | 0.0537 | 0.0137 | 0.0011 |
| 0.20 | 0.0625 | 0.0154 | 0.0013 |
| 0.22 | 0.0701 | 0.0168 | 0.0016 |
| 0.24 | 0.0761 | 0.0177 | 0.0019 |

Its rises and masses are found in the same way.

| Along | Rise (meV) | Mass (mₑ) |
| --- | --- | --- |
| [−1 0 0] | 3.00 | 2.0 |
| [1 2 2] | 0.90 | 6.8 |
| [1 −1 2] | −0.10 | flat |

### Effective masses

The mass that counts for conduction averages over every valley and band that the carriers occupy. With one time τ between collisions, σ = ne²τ/m, so the calculated σ/τ and n give the tensor 1/m without any knowledge of τ.

For holes at 300 K, BoltzTraP2 returned these densities and conductivities, with σ/τ in 10¹⁶ S/(m s):

| Fermi level into the band (eV) | Holes per cm³ | xx | xy | xz | yy | yz | zz |
| --- | --- | --- | --- | --- | --- | --- | --- |
| −0.250 | 1.46×10¹⁶ | 0.0055 | −0.0013 | −0.0017 | 0.0056 | 0.0029 | 0.0050 |
| −0.230 | 3.16×10¹⁶ | 0.0120 | −0.0028 | −0.0037 | 0.0121 | 0.0063 | 0.0108 |
| −0.210 | 6.85×10¹⁶ | 0.0259 | −0.0061 | −0.0081 | 0.0262 | 0.0137 | 0.0233 |
| −0.190 | 1.48×10¹⁷ | 0.0562 | −0.0133 | −0.0176 | 0.0567 | 0.0297 | 0.0506 |
| −0.170 | 3.22×10¹⁷ | 0.1218 | −0.0287 | −0.0380 | 0.1228 | 0.0644 | 0.1096 |
| −0.150 | 6.97×10¹⁷ | 0.2637 | −0.0622 | −0.0824 | 0.2660 | 0.1395 | 0.2373 |
| −0.130 | 1.51×10¹⁸ | 0.5705 | −0.1346 | −0.1782 | 0.5754 | 0.3018 | 0.5134 |
| −0.110 | 3.26×10¹⁸ | 1.2312 | −0.2905 | −0.3846 | 1.2415 | 0.6515 | 1.1080 |
| −0.090 | 7.03×10¹⁸ | 2.6433 | −0.6238 | −0.8258 | 2.6643 | 1.3991 | 2.3795 |
| −0.070 | 1.51×10¹⁹ | 5.6139 | −1.3254 | −1.7544 | 5.6536 | 2.9735 | 5.0568 |
| −0.050 | 3.18×10¹⁹ | 11.6582 | −2.7555 | −3.6465 | 11.7213 | 6.1845 | 10.5159 |
| −0.030 | 6.57×10¹⁹ | 23.1668 | −5.4893 | −7.2622 | 23.2241 | 12.3300 | 20.9584 |

Between those rows, the 1.0×10¹⁷ holes per cm³ of a net doping of 10¹⁷ have this σ/τ, in the same unit:

```
    0.037863    -0.008931    -0.011826
   -0.008931     0.038192     0.020029
   -0.011826     0.020029     0.034064
```

Dividing by ne²/mₑ = 0.2818, also in that unit, gives 1/m in 1/mₑ:

```
    0.13436    -0.03169    -0.04197
   -0.03169     0.13553     0.07108
   -0.04197     0.07108     0.12088
```

Its principal masses are 4.4 along (−0.48, 0.63, 0.61), 9.3 along (0.86, 0.47, 0.20) and 18 along (0.16, −0.62, 0.77). The conductivity mass of grains side by side is their harmonic mean, 7.68 mₑ. The Fermi level lies 0.200 eV from the edge, inside the gap, where one parabolic band of free electrons would hold 1.09×10¹⁶ per cm³. The density-of-states mass is therefore (1.00×10¹⁷/1.09×10¹⁶)^(2/3) = 4.39 mₑ.

With four different tenths of the k-points left out of the fit, though never the two at the edges, the conductivity mass is 7.734, 7.729, 7.801 and 7.772. Its largest change, 0.12 mₑ, is taken as the error from the sampling.

For electrons at 300 K, BoltzTraP2 returned these densities and conductivities, with σ/τ in 10¹⁶ S/(m s):

| Fermi level into the band (eV) | Electrons per cm³ | xx | xy | xz | yy | yz | zz |
| --- | --- | --- | --- | --- | --- | --- | --- |
| −0.270 | 1.08×10¹⁶ | 0.0114 | −0.0001 | −0.0003 | 0.0004 | 0.0003 | 0.0005 |
| −0.250 | 2.34×10¹⁶ | 0.0247 | −0.0002 | −0.0005 | 0.0008 | 0.0007 | 0.0012 |
| −0.230 | 5.07×10¹⁶ | 0.0534 | −0.0004 | −0.0012 | 0.0017 | 0.0014 | 0.0025 |
| −0.210 | 1.10×10¹⁷ | 0.1158 | −0.0009 | −0.0026 | 0.0036 | 0.0031 | 0.0055 |
| −0.190 | 2.38×10¹⁷ | 0.2510 | −0.0019 | −0.0055 | 0.0078 | 0.0066 | 0.0119 |
| −0.170 | 5.16×10¹⁷ | 0.5438 | −0.0041 | −0.0120 | 0.0169 | 0.0144 | 0.0259 |
| −0.150 | 1.12×10¹⁸ | 1.1774 | −0.0088 | −0.0260 | 0.0367 | 0.0311 | 0.0560 |
| −0.130 | 2.42×10¹⁸ | 2.5460 | −0.0191 | −0.0562 | 0.0792 | 0.0672 | 0.1210 |
| −0.110 | 5.22×10¹⁸ | 5.4903 | −0.0412 | −0.1211 | 0.1704 | 0.1445 | 0.2604 |
| −0.090 | 1.12×10¹⁹ | 11.7694 | −0.0883 | −0.2592 | 0.3637 | 0.3084 | 0.5558 |
| −0.070 | 2.39×10¹⁹ | 24.9152 | −0.1871 | −0.5466 | 0.7628 | 0.6470 | 1.1658 |
| −0.050 | 4.98×10¹⁹ | 51.4028 | −0.3874 | −1.1192 | 1.5438 | 1.3101 | 2.3612 |

Between those rows, the 1.0×10¹⁷ electrons per cm³ of a net doping of 10¹⁷ have this σ/τ, in the same unit:

```
    0.105479    -0.000790    -0.002331
   -0.000790     0.003286     0.002787
   -0.002331     0.002787     0.005021
```

Dividing by ne²/mₑ = 0.2818, also in that unit, gives 1/m in 1/mₑ:

```
    0.37431    -0.00280    -0.00827
   -0.00280     0.01166     0.00989
   -0.00827     0.00989     0.01782
```

Its principal masses are 2.7 along [1 0 0], over 30 along [1 2 2] and over 30 along [−1 1 −2]. The conductivity mass of grains side by side is their harmonic mean, 7.43 mₑ. The Fermi level lies 0.212 eV from the edge, inside the gap, where one parabolic band of free electrons would hold 6.78×10¹⁵ per cm³. The density-of-states mass is therefore (1.00×10¹⁷/6.78×10¹⁵)^(2/3) = 6.02 mₑ.

With four different tenths of the k-points left out of the fit, though never the two at the edges, the conductivity mass is 7.443, 7.374, 7.430 and 7.420. Its largest change, 0.055 mₑ, is taken as the error from the sampling. BoltzTraP2's four fits and sums, for both carriers, took 8 s on 4 CPUs (AMD EPYC).

Hotter carriers reach further from the edge, where a band is no longer a parabola and other valleys begin:

| Carriers | T (K) | Lightest | Middle | Heaviest | Conductivity mass | Density-of-states mass |
| --- | --- | --- | --- | --- | --- | --- |
| holes | 300 | 4.38 | 9.31 | 18.1 | 7.68 | 4.39 |
| holes | 600 | 8.59 | 19.3 | over 30 | 15.3 | 3.79 |
| holes | 900 | 13.1 | over 30 | over 30 | 23.5 | 3.28 |
| electrons | 300 | 2.67 | over 30 | over 30 | 7.43 | 6.02 |
| electrons | 600 | 4.34 | over 30 | over 30 | 12.2 | 4.23 |
| electrons | 900 | 6.06 | over 30 | over 30 | 17.0 | 3.29 |

### The undoped crystal

A band holds carriers as N = 2(m kT/2πħ²)^(3/2) levels at its edge would, with m the density-of-states mass above. Heat then excites nᵢ = √(N_c N_v) exp(−E_g/2kT) of each kind. The gap is 3.243 + 2.089 = 5.332 eV, with the correction from the dielectric-dependent hybrid of r²SCAN, and is kept at its value for atoms at rest. Hybrids differ in how much exact exchange they mix in, and so in the gap. In the calculation of this polymorph's optics, HSE06 widens it by 3.814 − 3.209 = 0.605 eV. That would multiply nᵢ at 300 K by exp((2.089 − 0.605) eV/2kT), which is about 2.9×10¹², and shows how uncertain nᵢ is.

| T (K) | N_c (per cm³) | N_v (per cm³) | E_g/2kT | nᵢ (per cm³) | Fermi level above the valence top (eV) |
| --- | --- | --- | --- | --- | --- |
| 300 | 3.70×10²⁰ | 2.31×10²⁰ | 103.13 | 4.78×10⁻²⁵ | 2.660 |
| 600 | 6.16×10²⁰ | 5.24×10²⁰ | 51.56 | 0.0230 | 2.662 |
| 900 | 7.78×10²⁰ | 7.73×10²⁰ | 34.38 | 9.13×10⁵ | 2.666 |

### Limits

A mass's error bar is its largest change when a tenth of the k-points is left out of the fit. That covers the sampling alone, and not the functional or the model. Spin–orbit coupling is left out of S4, though heavy elements make up much of a band edge in the run that relaxed the cell, so that side's mass is uncertain. No Boltzmann mobility is given for holes. The holes' conductivity mass is over 3 electron masses, so they would go only about an atomic spacing between collisions, and band transport doesn't describe them. No Boltzmann mobility is given for electrons. The electrons' conductivity mass is over 3 electron masses, so they would go only about an atomic spacing between collisions, and band transport doesn't describe them. Whether the crystal can be doped is a question for its defects.

## Thermoelectric transport in Cs5K5Rb6Tl5Au6Cl18F9 (S4)

The bands are VASP's, in r²SCAN, with a Hubbard U where the polymorph has one.

The values are those of state S4, which stands for the polymorph. The bands, and any rates of scattering, are those of the calculation of the carriers.

### From the bands alone

The Seebeck coefficient S is the mean entropy that a carrier takes with it, over its charge. It depends on how the time between collisions changes with energy, and not on its size, so with few carriers, all of one kind, the bands nearly settle it. Rigid bands are filled to each doping. Two simple models show how much it hangs on the scattering: one time for all carriers, and a rate in proportion to the density of states, as sound waves give. σ/τ is the conductivity for each second of that one time. A mean S is tr(σS)/tr σ, in which each direction counts by its conductivity, so off-diagonal terms can put it outside the three entries shown. The second model's rate can turn the sign of S, which is that model's doing and no prediction. Where heat excites about as many carriers as the doping gives, electrons and holes cancel in S, which then hangs on the gap and on the ratio of their times.

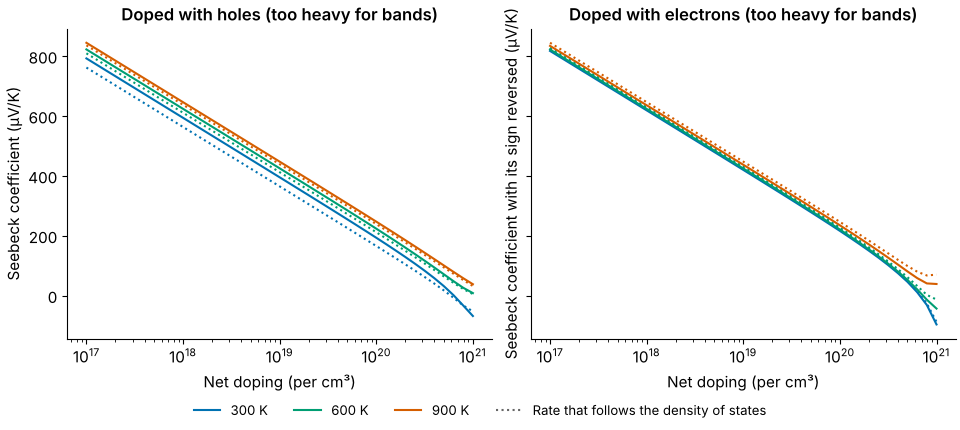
The Seebeck coefficient of Cs5K5Rb6Tl5Au6Cl18F9 (S4) from its bands alone, for grains side by side. Solid lines give every carrier the same time between collisions, and dotted ones a rate of scattering in proportion to the density of states. Where the carriers are too heavy for bands, the values are only formal.

With holes, which are too heavy for band transport, so that these are formal values, BoltzTraP2's sums give the following, with S in μV/K:

| T (K) | Net doping per cm³ | Fermi level into the band (eV) | S xx | S yy | S zz | Mean S | Mean S in the second model | σ/τ (S/(m s)) |
| --- | --- | --- | --- | --- | --- | --- | --- | --- |
| 300 | 10¹⁷ | −0.200 | +790 | +786 | +796 | +792 | +762 | 3.67×10¹⁴ |
| 300 | 3×10¹⁷ | −0.172 | +696 | +692 | +702 | +698 | +667 | 1.10×10¹⁵ |
| 300 | 10¹⁸ | −0.141 | +592 | +588 | +598 | +594 | +563 | 3.67×10¹⁵ |
| 300 | 3×10¹⁸ | −0.112 | +497 | +493 | +503 | +499 | +468 | 1.10×10¹⁶ |
| 300 | 10¹⁹ | −0.081 | +393 | +389 | +399 | +395 | +365 | 3.63×10¹⁶ |
| 300 | 3×10¹⁹ | −0.052 | +297 | +294 | +304 | +300 | +270 | 1.07×10¹⁷ |
| 300 | 10²⁰ | −0.018 | +190 | +188 | +197 | +193 | +165 | 3.29×10¹⁷ |
| 300 | 3×10²⁰ | +0.019 | +84 | +84 | +93 | +88 | +67 | 7.80×10¹⁷ |
| 300 | 10²¹ | +0.088 | −85 | −89 | −31 | −68 | −53 | 7.50×10¹⁷ |
| 600 | 10¹⁷ | −0.443 | +817 | +813 | +835 | +822 | +809 | 1.84×10¹⁴ |
| 600 | 3×10¹⁷ | −0.386 | +722 | +719 | +741 | +728 | +714 | 5.52×10¹⁴ |
| 600 | 10¹⁸ | −0.324 | +618 | +615 | +637 | +624 | +611 | 1.84×10¹⁵ |
| 600 | 3×10¹⁸ | −0.267 | +523 | +520 | +542 | +529 | +516 | 5.50×10¹⁵ |
| 600 | 10¹⁹ | −0.204 | +419 | +416 | +438 | +425 | +412 | 1.82×10¹⁶ |
| 600 | 3×10¹⁹ | −0.147 | +324 | +321 | +343 | +330 | +317 | 5.38×10¹⁶ |
| 600 | 10²⁰ | −0.081 | +217 | +214 | +238 | +223 | +211 | 1.69×10¹⁷ |
| 600 | 3×10²⁰ | −0.015 | +114 | +109 | +141 | +122 | +112 | 4.22×10¹⁷ |
| 600 | 10²¹ | +0.092 | −10 | −30 | +52 | +8 | +5 | 6.77×10¹⁷ |
| 900 | 10¹⁷ | −0.694 | +839 | +832 | +862 | +844 | +836 | 1.20×10¹⁴ |
| 900 | 3×10¹⁷ | −0.609 | +744 | +738 | +768 | +750 | +741 | 3.60×10¹⁴ |
| 900 | 10¹⁸ | −0.516 | +640 | +634 | +664 | +646 | +637 | 1.20×10¹⁵ |
| 900 | 3×10¹⁸ | −0.430 | +546 | +539 | +569 | +551 | +543 | 3.59×10¹⁵ |
| 900 | 10¹⁹ | −0.337 | +442 | +435 | +465 | +447 | +439 | 1.19×10¹⁶ |
| 900 | 3×10¹⁹ | −0.251 | +346 | +340 | +371 | +352 | +344 | 3.52×10¹⁶ |
| 900 | 10²⁰ | −0.154 | +241 | +234 | +266 | +247 | +239 | 1.12×10¹⁷ |
| 900 | 3×10²⁰ | −0.058 | +141 | +132 | +170 | +148 | +141 | 2.91×10¹⁷ |
| 900 | 10²¹ | +0.081 | +31 | +12 | +68 | +38 | +32 | 5.74×10¹⁷ |

With four different tenths of the k-points left out of the fit, the mean S at 300 K and 10¹⁹ holes per cm³ is +394.6, +395.8, +396.7 and +394.7.

With electrons, which are too heavy for band transport, so that these are formal values, BoltzTraP2's sums give the following, with S in μV/K:

| T (K) | Net doping per cm³ | Fermi level into the band (eV) | S xx | S yy | S zz | Mean S | Mean S in the second model | σ/τ (S/(m s)) |
| --- | --- | --- | --- | --- | --- | --- | --- | --- |
| 300 | 10¹⁷ | −0.212 | −819 | −785 | −791 | −817 | −824 | 3.79×10¹⁴ |
| 300 | 3×10¹⁷ | −0.184 | −725 | −691 | −696 | −722 | −729 | 1.14×10¹⁵ |
| 300 | 10¹⁸ | −0.153 | −621 | −587 | −593 | −619 | −625 | 3.79×10¹⁵ |
| 300 | 3×10¹⁸ | −0.124 | −526 | −492 | −498 | −524 | −530 | 1.14×10¹⁶ |
| 300 | 10¹⁹ | −0.093 | −422 | −388 | −394 | −420 | −426 | 3.77×10¹⁶ |
| 300 | 3×10¹⁹ | −0.064 | −326 | −292 | −298 | −324 | −331 | 1.12×10¹⁷ |
| 300 | 10²⁰ | −0.030 | −218 | −184 | −192 | −216 | −223 | 3.60×10¹⁷ |
| 300 | 3×10²⁰ | +0.007 | −108 | −77 | −90 | −107 | −114 | 9.50×10¹⁷ |
| 300 | 10²¹ | +0.086 | +98 | +102 | +73 | +97 | +88 | 1.02×10¹⁸ |
| 600 | 10¹⁷ | −0.451 | −822 | −813 | −825 | −822 | −828 | 2.31×10¹⁴ |
| 600 | 3×10¹⁷ | −0.394 | −728 | −718 | −730 | −727 | −733 | 6.94×10¹⁴ |
| 600 | 10¹⁸ | −0.332 | −624 | −614 | −627 | −623 | −629 | 2.31×10¹⁵ |
| 600 | 3×10¹⁸ | −0.275 | −529 | −520 | −532 | −529 | −535 | 6.92×10¹⁵ |
| 600 | 10¹⁹ | −0.213 | −425 | −415 | −428 | −424 | −430 | 2.30×10¹⁶ |
| 600 | 3×10¹⁹ | −0.155 | −329 | −320 | −333 | −329 | −335 | 6.81×10¹⁶ |
| 600 | 10²⁰ | −0.089 | −221 | −213 | −227 | −220 | −227 | 2.16×10¹⁷ |
| 600 | 3×10²⁰ | −0.020 | −112 | −111 | −128 | −112 | −119 | 5.56×10¹⁷ |
| 600 | 10²¹ | +0.111 | +46 | −31 | −74 | +44 | +14 | 6.56×10¹⁷ |
| 900 | 10¹⁷ | −0.695 | −833 | −865 | −875 | −834 | −845 | 1.66×10¹⁴ |
| 900 | 3×10¹⁷ | −0.610 | −739 | −770 | −781 | −739 | −750 | 4.97×10¹⁴ |
| 900 | 10¹⁸ | −0.516 | −635 | −666 | −677 | −636 | −646 | 1.66×10¹⁵ |
| 900 | 3×10¹⁸ | −0.431 | −540 | −572 | −582 | −541 | −551 | 4.96×10¹⁵ |
| 900 | 10¹⁹ | −0.337 | −436 | −468 | −479 | −437 | −447 | 1.65×10¹⁶ |
| 900 | 3×10¹⁹ | −0.250 | −340 | −374 | −384 | −341 | −352 | 4.87×10¹⁶ |
| 900 | 10²⁰ | −0.152 | −233 | −271 | −282 | −235 | −246 | 1.55×10¹⁷ |
| 900 | 3×10²⁰ | −0.052 | −130 | −182 | −193 | −132 | −146 | 4.02×10¹⁷ |
| 900 | 10²¹ | +0.123 | −31 | −150 | −135 | −39 | −70 | 6.78×10¹⁷ |

With four different tenths of the k-points left out of the fit, the mean S at 300 K and 10¹⁹ electrons per cm³ is −419.2, −419.3, −420.0 and −419.5.

### Limits

The error bar on a Seebeck coefficient from the bands alone is its largest change when a tenth of the k-points is left out of the fit. That covers the sampling alone, and not the functional or the model. Spin–orbit coupling is left out of S4, though heavy elements make up much of a band edge in the run that relaxed the cell, so that side's mass is uncertain. No power factor is given for holes. The holes' conductivity mass is over 3 electron masses, so they would go only about an atomic spacing between collisions, and band transport doesn't describe them. No power factor is given for electrons. The electrons' conductivity mass is over 3 electron masses, so they would go only about an atomic spacing between collisions, and band transport doesn't describe them. The holes are so heavy that they may hop, and the Seebeck coefficient of a band then doesn't apply. The electrons are so heavy that they may hop, and the Seebeck coefficient of a band then doesn't apply. The bands are taken as rigid, and as they are at 0 K. Whether the crystal can be doped so far, or survives these temperatures, isn't decided here.
